# Simulated properties of Ba4SnW3O14, polymorph S3

The nominal charges in Ba4SnW3O14 are Ba +2, Sn +2, W +6 and O -2. A structure search gave the polymorphs and their orderings their names. “The learned potential” is the interatomic potential of that search. Our DFT code, like VASP, is a plane-wave DFT code. These logs supplement a report on the compound, whose other calculations supply the inputs that aren't derived here.

S3, an ordered state, as relaxed in r²SCAN+rVV10 with no U, in fractional coordinates:
Cm; a 8.485, b 11.580, c 14.294, α 90.0, β 106.9, γ 90.0
Ba 2a 0.933 0.000 0.960
Ba 2a 0.437 0.000 0.982
Ba 4b 0.574 0.759 0.733
Ba 2a 0.474 0.000 0.461
Ba 2a 0.962 0.000 0.484
Ba 4b 0.565 0.260 0.232
Sn 2a 0.292 0.000 0.708
Sn 2a 0.793 0.000 0.210
W 2a 0.811 0.000 0.701
W 4b 0.251 0.752 0.502
W 2a 0.316 0.000 0.203
W 4b 0.686 0.747 0.004
O 4b 0.657 0.872 0.922
O 4b 0.769 0.875 0.591
O 4b 0.468 0.233 0.513
O 4b 0.188 0.146 0.906
O 4b 0.259 0.146 0.619
O 2a 0.032 0.000 0.682
O 2a 0.584 0.000 0.674
O 4b 0.855 0.119 0.787
O 4b 0.160 0.870 0.421
O 4b 0.288 0.872 0.096
O 4b 0.480 0.732 0.013
O 4b 0.696 0.145 0.404
O 4b 0.764 0.144 0.118
O 2a 0.539 0.000 0.187
O 2a 0.090 0.000 0.168
O 4b 0.355 0.118 0.289
Ba has 9 to 11 O at 2.60–3.19 Å (uncounted ones from 3.18); Sn has 3 O at 2.08–2.13 Å; W has 5 or 6 O at 1.80–2.09 Å, not counting any longer bonds.
By those neighbours, the Ba polyhedra share corners, edges and faces with one another and form a three-dimensional network; no two Sn share an anion; the W polyhedra share corners with one another and form isolated groups. All the bonds between cations and anions together form a three-dimensional network.

A calculation below may use another cell or other axes, or relax the structure again.

## Charges and bonding of Ba4SnW3O14 in polymorph S3

It is one ordered structure, in space group Cm.

Bader's analysis divides space at the surfaces across which the electron density has no gradient, so that each nucleus has a basin. The basins were found in the density of all electrons, rebuilt from the projector-augmented waves, with the weights of Yu and Trinkle in critic2. The smooth valence density was then added up in them, since a grid can't resolve the cusps at the nuclei.

The cell has 44 atoms, and these vectors in Å, which fix the axes x, y and z and all fractional coordinates: a₁ = (7.1779, -0.0035, 0.0005); a₂ = (-2.1596, 6.8454, 0.0017); a₃ = (-2.4570, -3.3535, 13.6762). The density is that of r²SCAN+rVV10 in VASP at 600 eV, on a 3×3×2 mesh of k-points, and is tabulated on a grid of 108×108×216 points.

```
       N       E                     dE             d eps       ncg     rms          rms(c)
DAV:   1    -0.869829563572E+03   -0.86983E+03   -0.15182E+01  7832   0.202E+01    0.105E+02
DAV:   2    -0.869555948617E+03    0.27361E+00   -0.14570E+00  8688   0.106E+01    0.597E+01
DAV:   3    -0.869537395990E+03    0.18553E-01   -0.49689E-01  8096   0.490E+00    0.876E+00
DAV:   4    -0.869529944660E+03    0.74513E-02   -0.82872E-02  8664   0.221E+00    0.618E-01
DAV:   5    -0.869526826333E+03    0.31183E-02   -0.16305E-02  8544   0.975E-01    0.439E-01
DAV:   6    -0.869526540963E+03    0.28537E-03   -0.51264E-03  8464   0.399E-01    0.334E-01
DAV:   7    -0.869526468844E+03    0.72119E-04   -0.78674E-04  7776   0.232E-01    0.104E-01
DAV:   8    -0.869526462102E+03    0.67419E-05   -0.35802E-04  6616   0.100E-01    0.365E-02
DAV:   9    -0.869526437874E+03    0.24228E-04   -0.35002E-05  4088   0.740E-02    0.462E-02
DAV:  10    -0.869526431782E+03    0.60912E-05   -0.49676E-05  4480   0.552E-02
   1 F= -.86952643E+03 E0= -.86952643E+03  d E =-.157801E-12
```

This is critic2's table, with the atoms in order of atomic number. Volumes are in bohr³, each of 0.14818 Å³. The last column has the valence electrons in each basin, and the columns cp, ncp and mult, which label the sites, aren't used. Nor are Pop and Lap, the sums of the whole density and its Laplacian, which the cusps spoil.

```
* Integrated atomic properties
# Integrable properties 1 to 4
# Id   cp   ncp   Name  Z   mult     Volume            Pop             Lap          electrons
  1    1    1      O    8   --   9.85512254E+01  9.21534478E+00 -1.11632970E+00  7.16355641E+00
  2    2    2      O    8   --   8.20977608E+01  9.25512723E+00  7.58584167E-01  7.26016234E+00
  3    3    3      O    8   --   9.85514721E+01  9.16229965E+00  2.95431842E-01  7.16361444E+00
  4    4    4      O    8   --   8.21017750E+01  9.25961884E+00  1.16954636E+00  7.26019217E+00
  5    5    5      O    8   --   9.09148208E+01  9.12988434E+00 -5.36903386E-01  7.14126852E+00
  6    6    6      O    8   --   9.08811510E+01  9.13815186E+00  3.63333285E-01  7.14104323E+00
  7    7    7      O    8   --   9.95448145E+01  9.16657618E+00  1.08932572E-01  7.14744589E+00
  8    8    8      O    8   --   9.51731514E+01  9.30427284E+00 -1.39348699E+00  7.32006986E+00
  9    9    9      O    8   --   9.95465682E+01  9.13486490E+00  1.42894145E+00  7.14765996E+00
  10   10   10     O    8   --   9.51743846E+01  9.34192248E+00 -1.84165454E+00  7.31994673E+00
  11   11   11     O    8   --   9.11139078E+01  9.25034838E+00 -3.08290974E+00  7.28445223E+00
  12   12   12     O    8   --   9.71363790E+01  9.20048106E+00  1.81487825E-01  7.19196501E+00
  13   13   13     O    8   --   9.35655328E+01  9.15382026E+00  1.29342962E+00  7.14189057E+00
  14   14   14     O    8   --   9.35575420E+01  9.12913899E+00  1.18916632E+00  7.14194112E+00
  15   15   15     O    8   --   9.95727436E+01  9.14334840E+00 -2.79961036E-02  7.14474799E+00
  16   16   16     O    8   --   8.23709300E+01  9.24882993E+00 -1.55448648E+00  7.26291819E+00
  17   17   17     O    8   --   9.95469704E+01  9.14267808E+00 -6.09922694E-01  7.14465483E+00
  18   18   18     O    8   --   8.23796096E+01  9.24090408E+00 -2.28261529E-02  7.26295881E+00
  19   19   19     O    8   --   9.08676566E+01  9.25083239E+00 -2.51390905E+00  7.13989212E+00
  20   20   20     O    8   --   9.08765594E+01  9.23299584E+00 -1.00952572E+00  7.13993589E+00
  21   21   21     O    8   --   9.86538582E+01  9.14701930E+00 -1.66997311E+00  7.15533404E+00
  22   22   22     O    8   --   9.48251640E+01  9.31653608E+00 -2.05640322E+00  7.31659631E+00
  23   23   23     O    8   --   9.86898025E+01  9.14420360E+00 -1.94822828E+00  7.15520682E+00
  24   24   24     O    8   --   9.48170702E+01  9.29853345E+00 -2.11466851E+00  7.31660458E+00
  25   25   25     O    8   --   9.07021227E+01  9.26541000E+00 -1.55367426E+00  7.28679902E+00
  26   26   26     O    8   --   9.70892000E+01  9.17081604E+00  2.00544832E-02  7.17692982E+00
  27   27   27     O    8   --   9.35363754E+01  9.12224503E+00  4.49620499E+00  7.14047683E+00
  28   28   28     O    8   --   9.35578125E+01  9.10995661E+00  1.50279069E+00  7.14071029E+00
  29   29   29     Sn   50  --   1.55775851E+02  4.72774183E+01 -7.59627706E+00  1.26397991E+01
  30   30   30     Sn   50  --   1.54936921E+02  4.69518536E+01 -6.81764211E-01  1.26362943E+01
  31   31   31     Ba   56  --   1.50999181E+02  5.27339711E+01  1.04986389E+00  8.35478038E+00
  32   32   32     Ba   56  --   1.52101726E+02  5.46227042E+01  1.44223738E+00  8.39121802E+00
  33   33   33     Ba   56  --   1.57840582E+02  5.41538540E+01  4.72699917E+00  8.37450791E+00
  34   34   34     Ba   56  --   1.57836821E+02  5.35351359E+01  5.47329943E+00  8.37445184E+00
  35   35   35     Ba   56  --   1.50834321E+02  5.25124995E+01 -1.87127056E+00  8.35402701E+00
  36   36   36     Ba   56  --   1.50920713E+02  5.30484180E+01  5.95066475E+00  8.39311083E+00
  37   37   37     Ba   56  --   1.57424732E+02  6.03731616E+01  5.90542991E-01  8.37378140E+00
  38   38   38     Ba   56  --   1.57402901E+02  5.38894752E+01  1.41148140E+00  8.37379944E+00
  39   39   39     W    74  --   6.04589664E+01  6.66771165E+01  2.09139164E-02  1.09931747E+01
  40   40   40     W    74  --   6.29032394E+01  6.87843525E+01 -1.24570926E+00  1.10352709E+01
  41   41   41     W    74  --   6.28956184E+01  6.66747930E+01 -1.96392450E-01  1.10350652E+01
  42   42   42     W    74  --   6.08007047E+01  6.91376758E+01 -2.37410260E-01  1.09989484E+01
  43   43   43     W    74  --   6.29447380E+01  6.94037435E+01  5.46096344E-01  1.10314850E+01
  44   44   44     W    74  --   6.29439012E+01  6.84930451E+01  8.61718863E-01  1.10313123E+01
------------------------------------------------------------------------------------------------
  Sum                            4.53441728E+03  1.19594538E+03  1.19778631E-11  3.60000001E+02
```

critic2 took 11.1 s, reading the grids included, with 16 threads (AMD EPYC).

The basins hold 360.000 of the cell's 360 valence electrons, and fill 671.93 of its 671.93 Å³. An atom's charge is the valence count that the calculation gives it, less the electrons N in its basin. Its radius is that of a sphere of the basin's volume.

| Site | Atoms | Fractional position | Valence | N | Charge (e) | Volume (Å³) | Radius (Å) |
| --- | --- | --- | --- | --- | --- | --- | --- |
| Ba1 | 1 | 0.925 0.933 0.960 | 10 | 8.355 | +1.645 | 22.38 | 1.75 |
| Ba2 | 1 | 0.429 0.437 0.982 | 10 | 8.391 | +1.609 | 22.54 | 1.75 |
| Ba3 | 2 | 0.807 0.334 0.733 | 10 | 8.374 | +1.626 | 23.39 | 1.77 |
| Ba4 | 1 | 0.466 0.474 0.461 | 10 | 8.354 | +1.646 | 22.35 | 1.75 |
| Ba5 | 1 | 0.954 0.962 0.484 | 10 | 8.393 | +1.607 | 22.36 | 1.75 |
| Ba6 | 2 | 0.298 0.825 0.232 | 10 | 8.374 | +1.626 | 23.33 | 1.77 |
| Sn1 | 1 | 0.284 0.292 0.708 | 14 | 12.640 | +1.360 | 23.08 | 1.77 |
| Sn2 | 1 | 0.785 0.793 0.210 | 14 | 12.636 | +1.364 | 22.96 | 1.76 |
| W1 | 1 | 0.803 0.811 0.701 | 14 | 10.993 | +3.007 | 8.96 | 1.29 |
| W2 | 2 | 0.492 0.003 0.502 | 14 | 11.035 | +2.965 | 9.32 | 1.31 |
| W3 | 1 | 0.308 0.316 0.203 | 14 | 10.999 | +3.001 | 9.01 | 1.29 |
| W4 | 2 | 0.931 0.434 0.004 | 14 | 11.031 | +2.969 | 9.33 | 1.31 |
| O1 | 2 | 0.777 0.529 0.922 | 6 | 7.164 | -1.164 | 14.60 | 1.52 |
| O2 | 2 | 0.886 0.645 0.591 | 6 | 7.260 | -1.260 | 12.17 | 1.43 |
| O3 | 2 | 0.227 0.701 0.513 | 6 | 7.141 | -1.141 | 13.47 | 1.48 |
| O4 | 2 | 0.034 0.334 0.906 | 6 | 7.148 | -1.148 | 14.75 | 1.52 |
| O5 | 2 | 0.104 0.405 0.619 | 6 | 7.320 | -1.320 | 14.10 | 1.50 |
| O6 | 1 | 0.024 0.032 0.682 | 6 | 7.285 | -1.285 | 13.50 | 1.48 |
| O7 | 1 | 0.576 0.584 0.674 | 6 | 7.192 | -1.192 | 14.39 | 1.51 |
| O8 | 2 | 0.729 0.974 0.787 | 6 | 7.142 | -1.142 | 13.86 | 1.49 |
| O9 | 2 | 0.282 0.030 0.421 | 6 | 7.145 | -1.145 | 14.75 | 1.52 |
| O10 | 2 | 0.409 0.160 0.096 | 6 | 7.263 | -1.263 | 12.21 | 1.43 |
| O11 | 2 | 0.741 0.212 0.013 | 6 | 7.140 | -1.140 | 13.47 | 1.48 |
| O12 | 2 | 0.543 0.841 0.404 | 6 | 7.155 | -1.155 | 14.62 | 1.52 |
| O13 | 2 | 0.612 0.909 0.118 | 6 | 7.317 | -1.317 | 14.05 | 1.50 |
| O14 | 1 | 0.531 0.539 0.187 | 6 | 7.287 | -1.287 | 13.44 | 1.47 |
| O15 | 1 | 0.082 0.090 0.168 | 6 | 7.177 | -1.177 | 14.39 | 1.51 |
| O16 | 2 | 0.229 0.473 0.289 | 6 | 7.141 | -1.141 | 13.86 | 1.49 |

For an error bar the charges were found again in r²SCAN with lighter settings: 500 eV, a 2×2×1 mesh, a grid of 90×90×180 points and no rVV10.

```
* Integrated atomic properties
# Integrable properties 1 to 4
# Id   cp   ncp   Name  Z   mult     Volume            Pop             Lap          electrons
  1    1    1      O    8   --   9.85001592E+01  9.19640545E+00  2.02177599E+00  7.16183593E+00
  2    2    2      O    8   --   8.20929079E+01  9.22751244E+00  1.54996751E+00  7.26042285E+00
  3    3    3      O    8   --   9.85022580E+01  9.23453079E+00  4.46353788E-01  7.16172094E+00
  4    4    4      O    8   --   8.20930151E+01  9.19547884E+00 -2.25681033E+00  7.26052685E+00
  5    5    5      O    8   --   9.08624049E+01  9.11463786E+00  1.22379441E+00  7.13884938E+00
  6    6    6      O    8   --   9.08247699E+01  9.13296198E+00 -3.43932945E+00  7.13859863E+00
  7    7    7      O    8   --   9.95593494E+01  9.37585158E+00 -2.07295806E+00  7.14611709E+00
  8    8    8      O    8   --   9.51195334E+01  9.25420634E+00  1.78515870E+00  7.32070921E+00
  9    9    9      O    8   --   9.95591199E+01  9.13161989E+00  1.45471225E+00  7.14630726E+00
  10   10   10     O    8   --   9.51256944E+01  9.28924758E+00  1.67486285E+00  7.32057014E+00
  11   11   11     O    8   --   9.10720121E+01  9.32959643E+00 -1.03167477E+00  7.28452721E+00
  12   12   12     O    8   --   9.70516032E+01  9.13496503E+00  3.10007488E+00  7.19048727E+00
  13   13   13     O    8   --   9.34810310E+01  9.09984020E+00  4.95143501E+00  7.13978141E+00
  14   14   14     O    8   --   9.34801929E+01  9.11793385E+00  4.88424820E+00  7.13975007E+00
  15   15   15     O    8   --   9.95580122E+01  9.11649987E+00 -2.16672009E-01  7.14314249E+00
  16   16   16     O    8   --   8.23396241E+01  9.22607753E+00  5.88900703E-01  7.26286236E+00
  17   17   17     O    8   --   9.95257287E+01  9.35173042E+00 -1.94109524E+00  7.14297418E+00
  18   18   18     O    8   --   8.23553598E+01  9.21836380E+00  2.69264667E+00  7.26293411E+00
  19   19   19     O    8   --   9.07951914E+01  9.09909541E+00 -5.71618891E-01  7.13726288E+00
  20   20   20     O    8   --   9.08034828E+01  9.09171363E+00 -1.39478012E-01  7.13735694E+00
  21   21   21     O    8   --   9.86254705E+01  9.17110657E+00 -1.39752316E+00  7.15376488E+00
  22   22   22     O    8   --   9.48097784E+01  9.32001749E+00 -1.88728263E+00  7.31722104E+00
  23   23   23     O    8   --   9.86712598E+01  9.15111880E+00 -1.32357682E+00  7.15375431E+00
  24   24   24     O    8   --   9.48043876E+01  9.30525297E+00 -3.47765553E+00  7.31725077E+00
  25   25   25     O    8   --   9.06469993E+01  9.25979247E+00 -1.22130158E+00  7.28673955E+00
  26   26   26     O    8   --   9.70004392E+01  9.19122648E+00 -2.15813457E-01  7.17512662E+00
  27   27   27     O    8   --   9.34734537E+01  9.10892777E+00 -5.84500444E-01  7.13835225E+00
  28   28   28     O    8   --   9.35052042E+01  9.18052135E+00 -8.10750528E-01  7.13845185E+00
  29   29   29     Sn   50  --   1.55778585E+02  4.59925093E+01 -4.59114534E-01  1.26399103E+01
  30   30   30     Sn   50  --   1.54924882E+02  4.63941459E+01 -1.98012690E+00  1.26362650E+01
  31   31   31     Ba   56  --   1.50965727E+02  5.46433777E+01  7.21492587E+00  8.35336438E+00
  32   32   32     Ba   56  --   1.52119053E+02  5.10179374E+01 -6.69905213E+00  8.38999010E+00
  33   33   33     Ba   56  --   1.57821008E+02  5.38456603E+01 -5.67769592E+00  8.37248248E+00
  34   34   34     Ba   56  --   1.57830696E+02  5.28268242E+01 -9.23504882E+00  8.37247996E+00
  35   35   35     Ba   56  --   1.50827357E+02  5.40932979E+01  1.72923839E+00  8.35280988E+00
  36   36   36     Ba   56  --   1.50915640E+02  5.29700049E+01  7.92782915E+00  8.39148908E+00
  37   37   37     Ba   56  --   1.57412913E+02  5.28164408E+01  1.61442823E+00  8.37196579E+00
  38   38   38     Ba   56  --   1.57405933E+02  5.16285066E+01  2.17908100E+00  8.37204800E+00
  39   39   39     W    74  --   6.06264768E+01  7.49902038E+01  9.76054855E-01  1.09993560E+01
  40   40   40     W    74  --   6.31278431E+01  7.10128887E+01 -1.44854698E+00  1.10431980E+01
  41   41   41     W    74  --   6.31165845E+01  6.53623407E+01 -1.05592479E+00  1.10429653E+01
  42   42   42     W    74  --   6.09807524E+01  6.41244560E+01  4.55048233E-02  1.10056174E+01
  43   43   43     W    74  --   6.31615393E+01  7.04805920E+01  5.40929112E-01  1.10393309E+01
  44   44   44     W    74  --   6.31638444E+01  6.41796034E+01  5.41628593E-01  1.10393287E+01
------------------------------------------------------------------------------------------------
  Sum                            4.53441728E+03  1.18400502E+03 -2.05935269E-11  3.60000000E+02
```

critic2 took 4.6 s, reading the grids included, with 16 threads (AMD EPYC).

Then they were found with those settings in the hybrid HSE06.

```
       N       E                     dE             d eps       ncg     rms          rms(c)
DAV:   1    -0.446656690359E+03   -0.44666E+03   -0.11981E+01  2728   0.138E+01    0.121E+02
DAV:   2    -0.446740407386E+03   -0.83717E-01   -0.92396E-01  3196   0.726E+00    0.133E+02
DAV:   3    -0.446701195061E+03    0.39212E-01   -0.14702E-01  3248   0.298E+00    0.117E+02
DAV:   4    -0.446692897973E+03    0.82971E-02   -0.44751E-02  2940   0.132E+00    0.957E+01
DAV:   5    -0.446690917237E+03    0.19807E-02   -0.14162E-02  2404   0.865E-01    0.734E+01
DAV:   6    -0.446689954260E+03    0.96298E-03   -0.42959E-03  1472   0.666E-01    0.556E+01
DAV:   7    -0.446689700592E+03    0.25367E-03   -0.37186E-03  1324   0.622E-01    0.420E+01
DAV:   8    -0.446689713053E+03   -0.12461E-04   -0.19574E-03  1164   0.632E-01    0.317E+01
DAV:   9    -0.446689847376E+03   -0.13432E-03   -0.20121E-03  1100   0.593E-01    0.239E+01
DAV:  10    -0.446690025307E+03   -0.17793E-03   -0.17400E-03  1060   0.598E-01    0.180E+01
DAV:  11    -0.446690191920E+03   -0.16661E-03   -0.14138E-03   988   0.558E-01    0.135E+01
DAV:  12    -0.446690360914E+03   -0.16899E-03   -0.13907E-03   972   0.540E-01    0.103E+01
DAV:  13    -0.446690508364E+03   -0.14745E-03   -0.11740E-03   940   0.521E-01    0.776E+00
DAV:  14    -0.446690642801E+03   -0.13444E-03   -0.10896E-03   940   0.478E-01
   1 F= -.44669064E+03 E0= -.44669064E+03  d E =-.135287E-32
```

```
* Integrated atomic properties
# Integrable properties 1 to 4
# Id   cp   ncp   Name  Z   mult     Volume            Pop             Lap          electrons
  1    1    1      O    8   --   9.87951815E+01  9.21386724E+00  1.43480347E+00  7.17886477E+00
  2    2    2      O    8   --   8.22813616E+01  9.24653480E+00  1.49954312E+00  7.27934223E+00
  3    3    3      O    8   --   9.87978745E+01  9.25190413E+00  4.32989246E-01  7.17876160E+00
  4    4    4      O    8   --   8.22831826E+01  9.21445430E+00 -1.95977740E+00  7.27947340E+00
  5    5    5      O    8   --   9.10502419E+01  9.13080829E+00  1.07097217E+00  7.15479962E+00
  6    6    6      O    8   --   9.10134579E+01  9.14915941E+00 -3.20323470E+00  7.15455579E+00
  7    7    7      O    8   --   9.99356118E+01  9.39449828E+00 -2.69023335E+00  7.16438034E+00
  8    8    8      O    8   --   9.55125213E+01  9.27209136E+00  1.87247696E+00  7.33870290E+00
  9    9    9      O    8   --   9.99337569E+01  9.15037931E+00  1.11443151E+00  7.16454236E+00
  10   10   10     O    8   --   9.55171743E+01  9.30708717E+00  1.39908836E+00  7.33855841E+00
  11   11   11     O    8   --   9.13942849E+01  9.34811891E+00 -1.25068666E+00  7.30286228E+00
  12   12   12     O    8   --   9.74426463E+01  9.15475894E+00  2.93180578E+00  7.20993435E+00
  13   13   13     O    8   --   9.37674916E+01  9.11740371E+00  5.65150402E+00  7.15709462E+00
  14   14   14     O    8   --   9.37665702E+01  9.13554831E+00  4.45214072E+00  7.15708009E+00
  15   15   15     O    8   --   9.98365284E+01  9.13362448E+00 -2.66336361E-01  7.15986096E+00
  16   16   16     O    8   --   8.25238214E+01  9.24539292E+00  4.80309375E-01  7.28204284E+00
  17   17   17     O    8   --   9.98085846E+01  9.36883168E+00 -2.26624840E+00  7.15974757E+00
  18   18   18     O    8   --   8.25383292E+01  9.23761928E+00  2.66286943E+00  7.28210399E+00
  19   19   19     O    8   --   9.09878316E+01  9.11533278E+00 -9.92343916E-01  7.15329053E+00
  20   20   20     O    8   --   9.09956093E+01  9.10796402E+00 -1.28513992E-01  7.15336954E+00
  21   21   21     O    8   --   9.90144382E+01  9.18990114E+00 -1.02075104E+00  7.17197715E+00
  22   22   22     O    8   --   9.51965615E+01  9.33759547E+00 -1.70820524E+00  7.33492548E+00
  23   23   23     O    8   --   9.90598544E+01  9.16984614E+00 -8.81473421E-01  7.17197898E+00
  24   24   24     O    8   --   9.51935257E+01  9.32285124E+00 -3.58085547E+00  7.33498676E+00
  25   25   25     O    8   --   9.09451821E+01  9.27685014E+00 -1.30735008E+00  7.30378634E+00
  26   26   26     O    8   --   9.73774899E+01  9.21082095E+00 -2.43772261E-01  7.19428832E+00
  27   27   27     O    8   --   9.37608150E+01  9.12691070E+00 -7.94822135E-01  7.15602407E+00
  28   28   28     O    8   --   9.37881145E+01  9.19842164E+00 -8.62641927E-01  7.15601146E+00
  29   29   29     Sn   50  --   1.55329468E+02  4.59700900E+01 -5.02492153E-01  1.26184821E+01
  30   30   30     Sn   50  --   1.54493985E+02  4.63720800E+01 -2.34605329E+00  1.26153258E+01
  31   31   31     Ba   56  --   1.50242162E+02  5.46294741E+01  8.78705348E+00  8.33988389E+00
  32   32   32     Ba   56  --   1.51370879E+02  5.10042522E+01 -6.26414985E+00  8.37676957E+00
  33   33   33     Ba   56  --   1.57078825E+02  5.38301699E+01 -5.57217648E+00  8.35771260E+00
  34   34   34     Ba   56  --   1.57088910E+02  5.28113993E+01 -9.22388719E+00  8.35775481E+00
  35   35   35     Ba   56  --   1.50106552E+02  5.40796281E+01  1.62796462E+00  8.33951682E+00
  36   36   36     Ba   56  --   1.50167543E+02  5.29558769E+01  7.82679019E+00  8.37791040E+00
  37   37   37     Ba   56  --   1.56676878E+02  5.28011030E+01  1.91107859E+00  8.35731808E+00
  38   38   38     Ba   56  --   1.56665887E+02  5.16131582E+01  2.41633641E+00  8.35734052E+00
  39   39   39     W    74  --   6.03893456E+01  7.49337321E+01  1.05010744E+00  1.09427816E+01
  40   40   40     W    74  --   6.28720605E+01  7.09559303E+01 -1.35432889E+00  1.09861470E+01
  41   41   41     W    74  --   6.28607277E+01  6.53052897E+01 -1.05600864E+00  1.09858992E+01
  42   42   42     W    74  --   6.07411144E+01  6.40682027E+01 -1.46559453E-02  1.09493378E+01
  43   43   43     W    74  --   6.29065596E+01  7.04236283E+01  3.47074433E-01  1.09822445E+01
  44   44   44     W    74  --   6.29083368E+01  6.41225881E+01  5.21659463E-01  1.09822283E+01
------------------------------------------------------------------------------------------------
  Sum                            4.53441728E+03  1.18400518E+03  1.47637458E-12  3.60000000E+02
```

The error bar is the root of the sum of the squares of the two changes in each element's mean. It covers the settings and the choice between these two functionals, and not the choice of how to divide space.

| Element | First run (e) | Lighter settings (e) | HSE06 (e) | ± |
| --- | --- | --- | --- | --- |
| Ba | +1.626 | +1.628 | +1.642 | 0.014 |
| Sn | +1.362 | +1.362 | +1.383 | 0.021 |
| W | +2.979 | +2.972 | +3.029 | 0.057 |
| O | -1.200 | -1.199 | -1.217 | 0.018 |

Hirshfeld's rule divides space otherwise. It shares the density at each point among the atoms in proportion to their free, neutral densities, and usually gives smaller charges. Here it was applied to the smooth valence density of the first run.

```
* Integrated atomic properties
# Integrable properties 1 to 4
# Id   cp   ncp   Name  Z   mult     Volume            Pop             Lap          electrons
  1    1    1      O    8   --   6.01366619E+01  8.36880949E+00 -2.34451754E+00  6.30914675E+00
  2    2    2      O    8   --   5.15852704E+01  8.28978220E+00 -2.67279184E+00  6.28771447E+00
  3    3    3      O    8   --   6.01394338E+01  8.31569368E+00 -2.34284540E+00  6.30913788E+00
  4    4    4      O    8   --   5.15840371E+01  8.29423484E+00 -2.67331565E+00  6.28770502E+00
  5    5    5      O    8   --   5.59726997E+01  8.23851230E+00 -2.47300628E+00  6.24125014E+00
  6    6    6      O    8   --   5.59564062E+01  8.24679141E+00 -2.47292558E+00  6.24102735E+00
  7    7    7      O    8   --   6.06656764E+01  8.32850676E+00 -2.32893725E+00  6.30149245E+00
  8    8    8      O    8   --   5.57854177E+01  8.31387237E+00 -2.67758152E+00  6.32469747E+00
  9    9    9      O    8   --   6.06636142E+01  8.29663865E+00 -2.32846473E+00  6.30155553E+00
  10   10   10     O    8   --   5.57865416E+01  8.35158491E+00 -2.67963243E+00  6.32463341E+00
  11   11   11     O    8   --   5.48162279E+01  8.29017911E+00 -2.64196164E+00  6.31836086E+00
  12   12   12     O    8   --   5.90003782E+01  8.31914007E+00 -2.44791398E+00  6.30389058E+00
  13   13   13     O    8   --   5.85733825E+01  8.31582384E+00 -2.34548516E+00  6.29561575E+00
  14   14   14     O    8   --   5.85684862E+01  8.29117128E+00 -2.34173951E+00  6.29569163E+00
  15   15   15     O    8   --   6.08339358E+01  8.30672642E+00 -2.30691009E+00  6.29989032E+00
  16   16   16     O    8   --   5.15304497E+01  8.28864357E+00 -2.66360107E+00  6.29569061E+00
  17   17   17     O    8   --   6.08279735E+01  8.30614228E+00 -2.30854291E+00  6.29988388E+00
  18   18   18     O    8   --   5.15336934E+01  8.28064555E+00 -2.66247642E+00  6.29566252E+00
  19   19   19     O    8   --   5.59063057E+01  8.35935837E+00 -2.48198081E+00  6.23968022E+00
  20   20   20     O    8   --   5.59106982E+01  8.34148150E+00 -2.48243771E+00  6.23968527E+00
  21   21   21     O    8   --   6.02337718E+01  8.30304340E+00 -2.34824587E+00  6.30367249E+00
  22   22   22     O    8   --   5.56217493E+01  8.32558148E+00 -2.68211093E+00  6.32040786E+00
  23   23   23     O    8   --   6.02467133E+01  8.30019946E+00 -2.34979703E+00  6.30351520E+00
  24   24   24     O    8   --   5.56181142E+01  8.30760870E+00 -2.68013383E+00  6.32044601E+00
  25   25   25     O    8   --   5.45501837E+01  8.29896865E+00 -2.64242873E+00  6.31414630E+00
  26   26   26     O    8   --   5.93479133E+01  8.30047202E+00 -2.41509716E+00  6.29945303E+00
  27   27   27     O    8   --   5.86135687E+01  8.28530656E+00 -2.33464358E+00  6.29524291E+00
  28   28   28     O    8   --   5.86222818E+01  8.27281701E+00 -2.33168907E+00  6.29528336E+00
  29   29   29     Sn   50  --   1.77514434E+02  4.81154164E+01  2.21038161E+00  1.34939850E+01
  30   30   30     Sn   50  --   1.77313661E+02  4.77936475E+01  2.22262993E+00  1.34944904E+01
  31   31   31     Ba   56  --   2.17630219E+02  5.40089054E+01  4.58974038E+00  9.61693125E+00
  32   32   32     Ba   56  --   2.22588255E+02  5.58887501E+01  4.39164704E+00  9.64389010E+00
  33   33   33     Ba   56  --   2.26959773E+02  5.53870493E+01  4.28069735E+00  9.59471668E+00
  34   34   34     Ba   56  --   2.26964078E+02  5.47683850E+01  4.27812336E+00  9.59471505E+00
  35   35   35     Ba   56  --   2.16358179E+02  5.37874842E+01  4.59050052E+00  9.61563301E+00
  36   36   36     Ba   56  --   2.20779316E+02  5.43159207E+01  4.40055703E+00  9.64717432E+00
  37   37   37     Ba   56  --   2.26126588E+02  6.16103657E+01  4.30475410E+00  9.59787061E+00
  38   38   38     Ba   56  --   2.26101940E+02  5.51267908E+01  4.29780480E+00  9.59799909E+00
  39   39   39     W    74  --   1.29619525E+02  6.89549108E+01  5.09688102E+00  1.33174829E+01
  40   40   40     W    74  --   1.34488871E+02  7.10047318E+01  4.92264952E+00  1.33019760E+01
  41   41   41     W    74  --   1.34477995E+02  6.88953956E+01  4.93433356E+00  1.33019866E+01
  42   42   42     W    74  --   1.30085067E+02  7.14095582E+01  5.06981634E+00  1.33173730E+01
  43   43   43     W    74  --   1.34390429E+02  7.16254321E+01  4.93126875E+00  1.32996055E+01
  44   44   44     W    74  --   1.34387361E+02  7.07148987E+01  4.93942842E+00  1.32995919E+01
------------------------------------------------------------------------------------------------
  Sum                            4.53441728E+03  1.19594538E+03  1.13267973E-09  3.60000001E+02
```

critic2 took 20.4 s, reading the grids included, with 16 threads (AMD EPYC).

| Element | Valence | Mean N | Hirshfeld charge (e) | Bader charge (e) |
| --- | --- | --- | --- | --- |
| Ba | 10 | 9.614 | +0.386 | +1.626 |
| Sn | 14 | 13.494 | +0.506 | +1.362 |
| W | 14 | 13.306 | +0.694 | +2.979 |
| O | 6 | 6.295 | -0.295 | -1.200 |

The nominal charges are oxidation states that were assumed with the composition, and not calculated, so they need not be this structure's. Against them the mean Bader charges are Ba +1.63 for +2 (81%), Sn +1.36 for +2 (68%), W +2.98 for +6 (50%) and O -1.20 for -2 (60%).

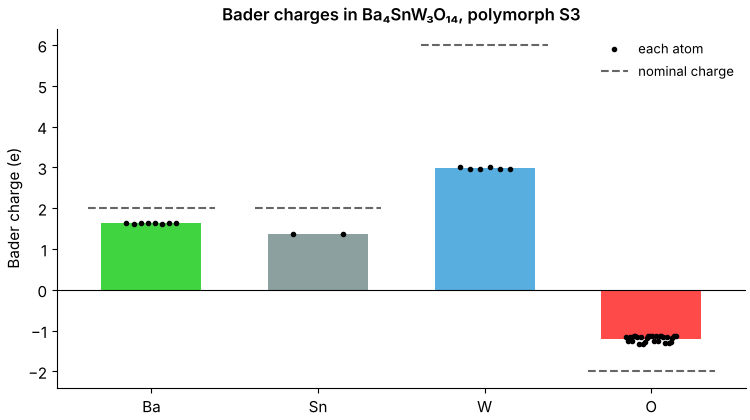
The Bader charge of each atom (dots) and each element's mean (bars), with the assumed nominal charges (dashed).

Neighbours are pairs with no third atom in the sphere that they span, and within 1.2 times either atom's nearest distance, with each distance scaled by the two covalent radii. A contact with under a fifth of the density of the densest one between the same elements is left out, as is one whose line dips twice. Along each pair's straight line the density of all electrons was interpolated, and its least value found. That lies close to the bond critical point of an unbent bond. It is low where closed shells touch, and higher where electrons are shared. Its place divides the distance into two radii.

| Pair | Distance (Å) | In the cell | Least density (e/Å³) | First radius (Å) | Second radius (Å) |
| --- | --- | --- | --- | --- | --- |
| W4–O11 | 1.803 | 2 | 1.426 | 0.96 | 0.85 |
| W2–O3 | 1.806 | 2 | 1.420 | 0.96 | 0.85 |
| W3–O16 | 1.810 | 2 | 1.418 | 0.96 | 0.85 |
| W1–O8 | 1.811 | 2 | 1.412 | 0.96 | 0.85 |
| W2–O9 | 1.812 | 2 | 1.410 | 0.96 | 0.85 |
| W4–O4 | 1.821 | 2 | 1.387 | 0.97 | 0.86 |
| W4–O1 | 1.821 | 2 | 1.380 | 0.97 | 0.86 |
| W2–O12 | 1.825 | 2 | 1.376 | 0.97 | 0.86 |
| W3–O15 | 1.840 | 1 | 1.319 | 0.98 | 0.86 |
| W1–O7 | 1.855 | 1 | 1.267 | 0.98 | 0.87 |
| W2–O2 | 1.928 | 2 | 1.023 | 1.02 | 0.91 |
| W4–O10 | 1.930 | 2 | 1.024 | 1.02 | 0.91 |
| W1–O6 | 1.966 | 1 | 0.940 | 1.04 | 0.92 |
| W3–O14 | 1.968 | 1 | 0.933 | 1.04 | 0.92 |
| W4–O13 | 2.017 | 2 | 0.827 | 1.07 | 0.95 |
| W2–O5 | 2.034 | 2 | 0.794 | 1.08 | 0.96 |
| W1–O2 | 2.080 | 1 | 0.697 | 1.08 | 1.00 |
| W1–O2 | 2.081 | 1 | 0.696 | 1.08 | 1.00 |
| W3–O10 | 2.093 | 2 | 0.675 | 1.09 | 1.00 |
| Sn2–O14 | 2.080 | 1 | 0.621 | 1.06 | 1.02 |
| Sn2–O13 | 2.091 | 1 | 0.612 | 1.07 | 1.02 |
| Sn1–O5 | 2.092 | 2 | 0.614 | 1.07 | 1.03 |
| Sn2–O13 | 2.092 | 1 | 0.611 | 1.07 | 1.03 |
| Sn1–O6 | 2.131 | 1 | 0.556 | 1.09 | 1.04 |
| Ba5–O9 | 2.600 | 2 | 0.260 | 1.43 | 1.17 |
| Ba2–O4 | 2.674 | 2 | 0.223 | 1.44 | 1.23 |
| Ba3–O8 | 2.682 | 1 | 0.221 | 1.45 | 1.23 |
| Ba3–O8 | 2.683 | 1 | 0.220 | 1.45 | 1.23 |
| Ba1–O1 | 2.691 | 1 | 0.212 | 1.45 | 1.24 |
| Ba1–O1 | 2.692 | 1 | 0.212 | 1.45 | 1.24 |
| Ba2–O1 | 2.708 | 2 | 0.209 | 1.46 | 1.25 |
| Ba6–O16 | 2.717 | 2 | 0.203 | 1.47 | 1.25 |
| Ba5–O6 | 2.719 | 1 | 0.210 | 1.47 | 1.25 |
| Ba3–O4 | 2.724 | 2 | 0.200 | 1.47 | 1.25 |
| Ba6–O12 | 2.729 | 2 | 0.199 | 1.47 | 1.26 |
| Ba4–O16 | 2.738 | 2 | 0.194 | 1.48 | 1.26 |
| Ba6–O16 | 2.742 | 1 | 0.194 | 1.48 | 1.26 |
| Ba1–O8 | 2.743 | 2 | 0.192 | 1.48 | 1.26 |
| Ba6–O16 | 2.743 | 1 | 0.194 | 1.48 | 1.26 |
| Ba3–O8 | 2.746 | 1 | 0.190 | 1.48 | 1.26 |
| Ba3–O8 | 2.747 | 1 | 0.190 | 1.48 | 1.26 |
| Ba2–O10 | 2.763 | 2 | 0.190 | 1.49 | 1.27 |
| Ba5–O12 | 2.776 | 1 | 0.184 | 1.50 | 1.28 |
| Ba5–O12 | 2.778 | 1 | 0.184 | 1.50 | 1.28 |
| Ba1–O11 | 2.784 | 1 | 0.178 | 1.50 | 1.28 |
| Ba1–O11 | 2.785 | 1 | 0.177 | 1.50 | 1.28 |
| Ba4–O3 | 2.806 | 2 | 0.169 | 1.52 | 1.29 |
| Ba2–O14 | 2.813 | 1 | 0.172 | 1.52 | 1.29 |
| Ba4–O12 | 2.816 | 1 | 0.164 | 1.52 | 1.30 |
| Ba4–O12 | 2.818 | 1 | 0.163 | 1.52 | 1.30 |
| Ba6–O13 | 2.826 | 2 | 0.169 | 1.53 | 1.30 |
| Ba1–O15 | 2.876 | 1 | 0.145 | 1.55 | 1.32 |
| Ba3–O5 | 2.880 | 1 | 0.151 | 1.56 | 1.32 |
| Ba3–O5 | 2.882 | 1 | 0.150 | 1.56 | 1.33 |
| Ba6–O9 | 2.884 | 2 | 0.140 | 1.56 | 1.33 |
| Ba3–O1 | 2.900 | 1 | 0.137 | 1.57 | 1.33 |
| Ba3–O1 | 2.901 | 1 | 0.136 | 1.57 | 1.33 |
| Ba3–O5 | 2.908 | 1 | 0.146 | 1.57 | 1.34 |
| Ba3–O5 | 2.911 | 1 | 0.145 | 1.57 | 1.34 |
| Ba3–O7 | 2.915 | 1 | 0.140 | 1.57 | 1.34 |
| Ba3–O7 | 2.918 | 1 | 0.139 | 1.58 | 1.34 |
| Ba4–O7 | 2.920 | 1 | 0.134 | 1.58 | 1.34 |
| Ba5–O2 | 2.923 | 1 | 0.140 | 1.58 | 1.34 |
| Ba5–O2 | 2.926 | 1 | 0.139 | 1.58 | 1.35 |
| Ba6–O15 | 2.953 | 1 | 0.129 | 1.59 | 1.36 |
| Ba6–O15 | 2.954 | 1 | 0.128 | 1.60 | 1.36 |
| Ba4–O9 | 2.962 | 1 | 0.123 | 1.60 | 1.36 |
| Ba4–O9 | 2.963 | 1 | 0.123 | 1.60 | 1.36 |
| Ba6–O13 | 2.978 | 1 | 0.127 | 1.61 | 1.37 |
| Ba6–O13 | 2.981 | 1 | 0.127 | 1.61 | 1.37 |
| Ba6–O10 | 3.002 | 1 | 0.114 | 1.62 | 1.38 |
| Ba6–O10 | 3.004 | 1 | 0.113 | 1.62 | 1.38 |
| Ba6–O11 | 3.005 | 1 | 0.110 | 1.62 | 1.38 |
| Ba6–O11 | 3.006 | 1 | 0.110 | 1.62 | 1.38 |
| Ba3–O3 | 3.009 | 1 | 0.111 | 1.62 | 1.38 |
| Ba1–O4 | 3.012 | 1 | 0.114 | 1.63 | 1.39 |
| Ba3–O3 | 3.013 | 1 | 0.110 | 1.63 | 1.39 |
| Ba1–O4 | 3.014 | 1 | 0.114 | 1.63 | 1.39 |
| Ba4–O2 | 3.021 | 1 | 0.110 | 1.63 | 1.39 |
| Ba4–O2 | 3.024 | 1 | 0.109 | 1.63 | 1.39 |
| Ba6–O14 | 3.073 | 1 | 0.104 | 1.66 | 1.41 |
| Ba6–O14 | 3.075 | 1 | 0.103 | 1.66 | 1.41 |
| Ba3–O6 | 3.084 | 1 | 0.102 | 1.67 | 1.42 |
| Ba3–O6 | 3.091 | 1 | 0.100 | 1.67 | 1.42 |
| Ba5–O3 | 3.114 | 1 | 0.092 | 1.68 | 1.43 |
| Ba5–O3 | 3.115 | 1 | 0.092 | 1.68 | 1.43 |
| Ba2–O11 | 3.146 | 2 | 0.085 | 1.70 | 1.45 |
| Ba3–O2 | 3.191 | 1 | 0.082 | 1.69 | 1.50 |
| Ba3–O2 | 3.194 | 1 | 0.082 | 1.69 | 1.50 |
| Ba6–Sn2 | 3.641 | 1 | 0.062 | 1.82 | 1.82 |
| Ba2–Sn1 | 3.737 | 1 | 0.074 | 1.79 | 1.94 |
| Ba5–Sn2 | 3.765 | 1 | 0.070 | 1.81 | 1.96 |

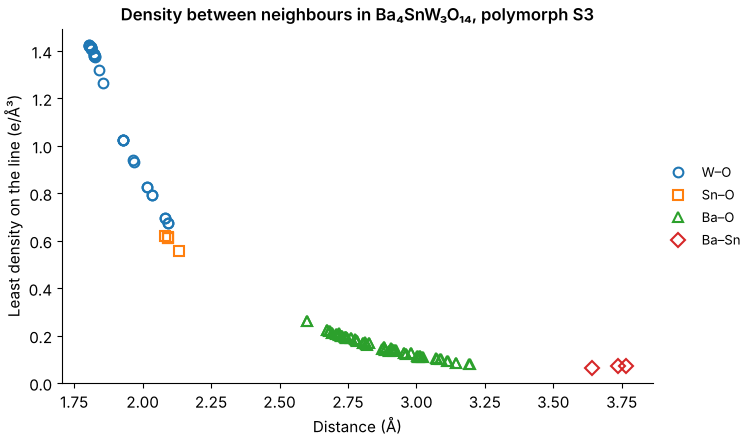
The least electron density on the straight line between each pair of neighbours, against their distance.

This is the density in e/Å³ along the densest contact of each pair of elements, against the share of the way from the first atom to the second.

| Share | W–O, 1.80 Å | Sn–O, 2.08 Å | Ba–O, 2.60 Å | Ba–Sn, 3.74 Å |
| --- | --- | --- | --- | --- |
| 0.15 | 135 | 31.8 | 29.5 | 6.05 |
| 0.20 | 41.1 | 20.6 | 8.66 | 2.09 |
| 0.25 | 16.1 | 10.9 | 3.22 | 1.09 |
| 0.30 | 8.38 | 5.09 | 1.81 | 0.529 |
| 0.35 | 4.79 | 2.37 | 1.14 | 0.246 |
| 0.40 | 2.87 | 1.21 | 0.706 | 0.121 |
| 0.45 | 1.9 | 0.758 | 0.437 | 0.0785 |
| 0.50 | 1.49 | 0.624 | 0.298 | 0.0774 |
| 0.55 | 1.45 | 0.663 | 0.26 | 0.103 |
| 0.60 | 1.66 | 0.841 | 0.315 | 0.154 |
| 0.65 | 2.12 | 1.2 | 0.48 | 0.242 |
| 0.70 | 2.85 | 1.8 | 0.829 | 0.401 |
| 0.75 | 3.92 | 2.76 | 1.51 | 0.77 |
| 0.80 | 5.29 | 4.18 | 2.76 | 2.11 |
| 0.85 | 7.11 | 6.01 | 4.81 | 8.05 |

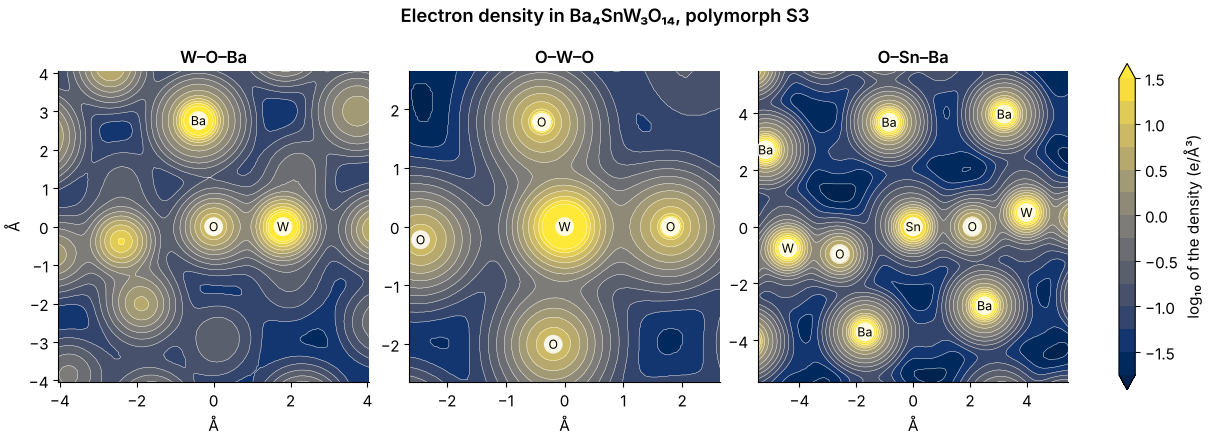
The density of all electrons in planes through W–O–Ba, O–W–O and O–Sn–Ba, with contours a quarter of a decade apart. Atoms within 0.35 Å of a plane are labelled.

The electron localisation function, ELF, is near 1 where electrons pair, 0.5 in a uniform gas, and near 0 between closed shells. It was found from the smooth valence orbitals on a grid of 48×48×90 points, so it is only qualitative near a nucleus, and means nothing inside the cores. These are its values along the same lines.

| Share | W–O | Sn–O | Ba–O | Ba–Sn |
| --- | --- | --- | --- | --- |
| 0.25 | 0.84 | 0.04 | 0.86 | 0.91 |
| 0.30 | 0.80 | 0.10 | 0.89 | 0.84 |
| 0.35 | 0.69 | 0.18 | 0.87 | 0.59 |
| 0.40 | 0.50 | 0.22 | 0.76 | 0.19 |
| 0.45 | 0.34 | 0.22 | 0.47 | 0.06 |
| 0.50 | 0.30 | 0.24 | 0.18 | 0.14 |
| 0.55 | 0.41 | 0.35 | 0.10 | 0.54 |
| 0.60 | 0.61 | 0.57 | 0.24 | 0.81 |
| 0.65 | 0.75 | 0.75 | 0.55 | 0.74 |
| 0.70 | 0.79 | 0.81 | 0.77 | 0.57 |
| 0.75 | 0.76 | 0.81 | 0.85 | 0.48 |

| Pair | Mean ELF where the density is least |
| --- | --- |
| W–O | 0.31 |
| Sn–O | 0.25 |
| Ba–O | 0.07 |
| Ba–Sn | 0.06 |

Its maxima above 0.6 that lie over 0.45 Å from every nucleus mark bonding pairs, lone pairs, or the closed outer shell of an anion or a cation. One this close to a heavy atom can lie inside its core. In a void with almost no density the function is unreliable. Those over 0.5 Å beyond the nearest atom's covalent radius aren't listed. This is the highest beside each site.

| Nearest site | ELF | Fractional position | Distance (Å) | Next nearest | Its distance (Å) |
| --- | --- | --- | --- | --- | --- |
| Ba5 | 0.92 | 0.938 0.938 0.422 | 0.85 | O9 | 2.36 |
| Ba2 | 0.92 | 0.417 0.417 0.922 | 0.82 | O1 | 2.47 |
| Ba3 | 0.91 | 0.792 0.396 0.689 | 0.84 | O7 | 2.35 |
| Ba1 | 0.91 | 0.875 0.875 0.000 | 0.83 | O1 | 2.37 |
| Ba6 | 0.91 | 0.875 0.271 0.189 | 0.84 | O15 | 2.27 |
| Ba4 | 0.91 | 0.562 0.562 0.500 | 0.82 | O2 | 2.30 |
| O1 | 0.88 | 0.750 0.583 0.900 | 0.60 | Ba1 | 2.37 |
| O9 | 0.88 | 0.021 0.208 0.400 | 0.61 | Ba5 | 2.28 |
| W4 | 0.87 | 0.375 0.896 0.978 | 0.46 | O11 | 1.58 |
| W2 | 0.87 | 0.438 0.938 0.500 | 0.50 | O9 | 1.80 |
| O8 | 0.87 | 0.021 0.708 0.811 | 0.58 | W1 | 2.39 |
| O16 | 0.87 | 0.208 0.542 0.311 | 0.61 | W3 | 2.40 |
| O12 | 0.87 | 0.771 0.583 0.389 | 0.59 | W2 | 2.36 |
| W3 | 0.87 | 0.354 0.375 0.222 | 0.46 | O16 | 1.63 |
| O15 | 0.87 | 0.021 0.021 0.133 | 0.63 | Ba1 | 2.37 |
| O4 | 0.87 | 0.312 0.104 0.889 | 0.57 | Ba2 | 2.34 |
| O7 | 0.86 | 0.500 0.521 0.644 | 0.63 | Sn1 | 2.32 |
| O11 | 0.86 | 0.667 0.146 0.011 | 0.59 | W4 | 1.88 |
| O3 | 0.86 | 0.771 0.292 0.511 | 0.59 | W2 | 1.88 |
| O5 | 0.86 | 0.042 0.396 0.644 | 0.62 | Sn1 | 2.21 |
| O13 | 0.86 | 0.979 0.667 0.144 | 0.58 | Sn2 | 2.13 |
| O14 | 0.86 | 0.521 0.542 0.144 | 0.61 | Sn2 | 2.11 |
| O6 | 0.86 | 0.042 0.042 0.644 | 0.59 | Sn1 | 2.03 |
| O10 | 0.85 | 0.479 0.229 0.122 | 0.60 | W3 | 1.98 |
| Sn2 | 0.85 | 0.896 0.917 0.311 | 1.50 | Ba5 | 2.38 |
| O2 | 0.85 | 0.646 0.896 0.633 | 0.59 | W1 | 1.68 |
| Sn1 | 0.84 | 0.417 0.375 0.811 | 1.51 | Ba2 | 2.38 |

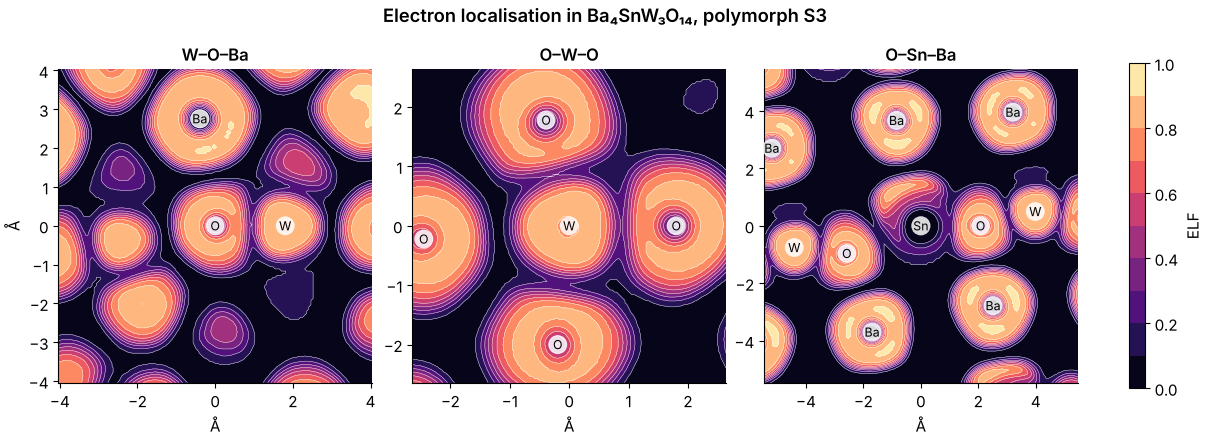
The electron localisation function of the valence electrons in planes through W–O–Ba, O–W–O and O–Sn–Ba. Atoms within 0.35 Å of a plane are labelled, and values inside their cores mean nothing. Any specks or ragged edges where the density is low are numerical noise.

VASP averages an electron's electrostatic energy in the smooth density over a small sphere round each nucleus. Between atoms of one element, a lower energy tends to bind the core electrons more tightly. It isn't a core level, which also feels exchange and correlation, and the true shape of the atom's own shells inside its sphere. So calculated core levels can split by more or less. These are VASP's values in eV, with the atoms in order of atomic number.

```
 average (electrostatic) potential at core
       1-118.2106       2-118.2235       3-118.2102       4-118.2244       5-119.0752
       6-119.0767       7-118.3048       8-118.2035       9-118.3048      10-118.2048
      11-118.0457      12-118.1152      13-118.4268      14-118.4268      15-118.3007
      16-118.1558      17-118.3001      18-118.1555      19-119.0866      20-119.0875
      21-118.2876      22-118.2135      23-118.2889      24-118.2141      25-118.0247
      26-118.1440      27-118.4005      28-118.4001      29 -80.1022      30 -80.0369
      31 -85.6998      32 -85.6147      33 -86.0788      34 -86.0787      35 -85.7861
      36 -85.6450      37 -86.0576      38 -86.0565      39-100.0118      40-100.1516
      41-100.1513      42 -99.9644      43-100.1315      44-100.1319
```

| Site | Energy at the core (eV) | Below the element's mean (eV) | Madelung potential of the Bader charges (V) | Of the nominal charges (V) |
| --- | --- | --- | --- | --- |
| Ba1 | -85.700 | -0.18 | -15.08 | -20.15 |
| Ba2 | -85.615 | -0.26 | -14.34 | -18.96 |
| Ba3 | -86.079 | +0.20 | -14.29 | -19.22 |
| Ba4 | -85.786 | -0.09 | -14.95 | -19.71 |
| Ba5 | -85.645 | -0.23 | -14.28 | -18.94 |
| Ba6 | -86.057 | +0.18 | -14.36 | -19.32 |
| Sn1 | -80.102 | +0.03 | -14.95 | -23.61 |
| Sn2 | -80.037 | -0.03 | -15.19 | -24.01 |
| W1 | -100.012 | -0.08 | -32.89 | -60.89 |
| W2 | -100.151 | +0.06 | -31.99 | -59.89 |
| W3 | -99.964 | -0.13 | -32.81 | -60.83 |
| W4 | -100.132 | +0.04 | -32.09 | -60.00 |
| O1 | -118.210 | -0.15 | +13.34 | +23.47 |
| O2 | -118.224 | -0.14 | +15.19 | +28.76 |
| O3 | -119.076 | +0.71 | +14.05 | +27.69 |
| O4 | -118.305 | -0.06 | +13.40 | +24.05 |
| O5 | -118.204 | -0.16 | +13.79 | +22.54 |
| O6 | -118.046 | -0.32 | +13.46 | +22.66 |
| O7 | -118.115 | -0.25 | +13.32 | +23.73 |
| O8 | -118.427 | +0.07 | +13.27 | +23.72 |
| O9 | -118.300 | -0.06 | +13.24 | +23.72 |
| O10 | -118.156 | -0.21 | +15.17 | +28.65 |
| O11 | -119.087 | +0.73 | +14.03 | +27.61 |
| O12 | -118.288 | -0.07 | +13.45 | +23.97 |
| O13 | -118.214 | -0.15 | +13.71 | +22.42 |
| O14 | -118.025 | -0.34 | +13.24 | +22.25 |
| O15 | -118.144 | -0.22 | +13.36 | +24.15 |
| O16 | -118.400 | +0.04 | +13.23 | +23.74 |

The Madelung potentials are Ewald sums over point charges at the other nuclei. A higher one binds electrons more tightly, but it leaves out the atom's own charge and the shapes of its neighbours, so it need not follow small shifts. Their energy, E = ½ Σ qV, is -14.43 eV per atom with the Bader charges and -45.01 with the nominal ones.

## Thermal expansion and heat capacity of polymorph S3

The phonons here are calculated in the learned interatomic potential that was used for the structure search.

A harmonic crystal doesn't expand. A real one does because its frequencies change with strain, so that straining it can lower the phonons' free energy at the cost of some elastic energy. Two routes are taken. The first expands to first order about the static structure, which gives every direction. The second finds the least of the free energy over several volumes, which also gives the bulk modulus against temperature, but it keeps the static shape of the cell at each volume. Neither includes the change of frequency that the phonons' own amplitudes bring.

### Polymorph S3

The structure (Cm, 44 atoms) was taken from DFT and relaxed again in the learned potential, since phonons need a structure at rest in the forces that are used. Its volume went from 15.271 to 15.174 Å³ per atom, a change of −0.6%, and the furthest that an atom moved within the cell was 0.030 Å. The conventional cell is then a = 8.475, b = 11.558 and c = 14.251 Å, with α = 90.0°, β = 107.0° and γ = 90.0°.

The force constants come from moving each of the 44 atoms of the primitive cell by ±0.02 Å along three axes, in a supercell of 3124 atoms whose shortest repeat is 37.1 Å. On a mesh of 10×10×4 wave vectors, which avoids Γ, the frequencies reach 27.26 THz and average 9.79 THz. As interpolated, the lowest is imaginary, at 0.49i THz, and the 0.02% of the modes that are imaginary or under 0.1 THz are left out of every sum.

The softest interpolated modes were calculated again in supercells that hold their wave vectors, which are given in the conventional cell's reciprocal axes.

| q | Atoms in the supercell | Lowest mode as interpolated (THz) | Calculated directly (THz) |
| --- | --- | --- | --- |
| (−1/6, 0, 1/6) | 528 | 0.60i | 0.41 |
| (1/4, 0, −1/4) | 352 | 0.57i | 0.60 |

The mesh's modes are spread as follows, per atom of the crystal. Each mode is divided among the elements by their shares of its kinetic energy.

| Frequency (THz) | All | O | Sn | Ba | W |
| --- | --- | --- | --- | --- | --- |
| 0.00 to 0.91 | 0.0117 | 0.0018 | 0.0009 | 0.0045 | 0.0045 |
| 0.91 to 1.82 | 0.1344 | 0.0230 | 0.0076 | 0.0580 | 0.0460 |
| 1.82 to 2.73 | 0.3140 | 0.0380 | 0.0153 | 0.1987 | 0.0620 |
| 2.73 to 3.63 | 0.2986 | 0.0512 | 0.0221 | 0.1574 | 0.0680 |
| 3.63 to 4.54 | 0.2085 | 0.0630 | 0.0200 | 0.0757 | 0.0498 |
| 4.54 to 5.45 | 0.1925 | 0.0745 | 0.0389 | 0.0302 | 0.0489 |
| 5.45 to 6.36 | 0.1358 | 0.0847 | 0.0188 | 0.0087 | 0.0237 |
| 6.36 to 7.27 | 0.1126 | 0.0937 | 0.0031 | 0.0037 | 0.0121 |
| 7.27 to 8.18 | 0.1318 | 0.1146 | 0.0027 | 0.0025 | 0.0120 |
| 8.18 to 9.09 | 0.1319 | 0.1157 | 0.0021 | 0.0017 | 0.0124 |
| 9.09 to 10.00 | 0.1294 | 0.1161 | 0.0013 | 0.0013 | 0.0107 |
| 10.00 to 10.90 | 0.1197 | 0.1102 | 0.0004 | 0.0008 | 0.0082 |
| 10.90 to 11.81 | 0.1273 | 0.1185 | 0.0002 | 0.0005 | 0.0081 |
| 11.81 to 12.72 | 0.1772 | 0.1687 | 0.0003 | 0.0006 | 0.0076 |
| 12.72 to 13.63 | 0.0922 | 0.0893 | 0.0002 | 0.0003 | 0.0024 |
| 13.63 to 14.54 | 0.0455 | 0.0438 | 0.0001 | 0.0002 | 0.0014 |
| 15.45 to 16.36 | 0.0631 | 0.0611 | 0.0010 | 0.0001 | 0.0008 |
| 16.36 to 17.26 | 0.0278 | 0.0269 | 0.0003 | 0.0001 | 0.0006 |
| 18.17 to 19.08 | 0.0206 | 0.0196 | 0.0002 | 0.0000 | 0.0008 |
| 19.08 to 19.99 | 0.0715 | 0.0682 | 0.0002 | 0.0001 | 0.0030 |
| 19.99 to 20.90 | 0.0310 | 0.0292 | 0.0001 | 0.0000 | 0.0017 |
| 20.90 to 21.81 | 0.0669 | 0.0624 | 0.0002 | 0.0001 | 0.0043 |
| 21.81 to 22.72 | 0.0776 | 0.0721 | 0.0001 | 0.0001 | 0.0053 |
| 22.72 to 23.63 | 0.0980 | 0.0894 | 0.0000 | 0.0001 | 0.0084 |
| 23.63 to 24.53 | 0.0416 | 0.0378 | 0.0000 | 0.0001 | 0.0036 |
| 24.53 to 25.44 | 0.0019 | 0.0018 | 0.0000 | 0.0000 | 0.0002 |
| 25.44 to 26.35 | 0.0458 | 0.0444 | 0.0001 | 0.0000 | 0.0013 |
| 26.35 to 27.26 | 0.0906 | 0.0894 | 0.0001 | 0.0000 | 0.0011 |

#### Heat capacity and entropy

With x = hν/kT, a mode adds k·x²eˣ/(eˣ − 1)² to the heat capacity, k[x/(eˣ − 1) − ln(1 − e⁻ˣ)] to the entropy, and hν/2 + kT ln(1 − e⁻ˣ) to the free energy. These are averaged over the mesh, and given per atom. The mean square frequency is 149.62 THz², which corresponds to a Debye temperature of (h/k)·√(5⟨ν²⟩/3) = 758 K.

| T (K) | Free energy (meV) | Energy (meV) | Entropy (k) | Cv (k) | Cv (J/(g K)) |
| --- | --- | --- | --- | --- | --- |
| 0 | 60.72 | 60.72 | 0.0000 | 0.0000 | 0.0000 |
| 30 | 60.64 | 60.94 | 0.1162 | 0.2813 | 0.0356 |
| 40 | 60.50 | 61.26 | 0.2212 | 0.4562 | 0.0578 |
| 50 | 60.26 | 61.73 | 0.3408 | 0.6193 | 0.0785 |
| 75 | 59.18 | 63.45 | 0.6601 | 0.9659 | 0.1224 |
| 100 | 57.42 | 65.84 | 0.9778 | 1.2472 | 0.1580 |
| 125 | 54.98 | 68.79 | 1.2820 | 1.4805 | 0.1876 |
| 150 | 51.90 | 72.19 | 1.5696 | 1.6753 | 0.2123 |
| 200 | 43.99 | 80.10 | 2.0956 | 1.9794 | 0.2508 |
| 250 | 33.93 | 89.13 | 2.5624 | 2.2016 | 0.2790 |
| 300 | 21.98 | 98.99 | 2.9791 | 2.3662 | 0.2998 |
| 350 | 8.32 | 109.46 | 3.3535 | 2.4893 | 0.3154 |
| 400 | −6.87 | 120.40 | 3.6923 | 2.5825 | 0.3272 |
| 450 | −23.46 | 131.69 | 4.0008 | 2.6538 | 0.3363 |
| 500 | −41.31 | 143.25 | 4.2834 | 2.7092 | 0.3433 |
| 600 | −80.44 | 166.96 | 4.7848 | 2.7877 | 0.3533 |
| 700 | −123.58 | 191.21 | 5.2186 | 2.8390 | 0.3597 |
| 800 | −170.23 | 215.84 | 5.6002 | 2.8740 | 0.3642 |
| 900 | −219.98 | 240.72 | 5.9402 | 2.8989 | 0.3673 |
| 1000 | −272.51 | 265.78 | 6.2466 | 2.9172 | 0.3697 |

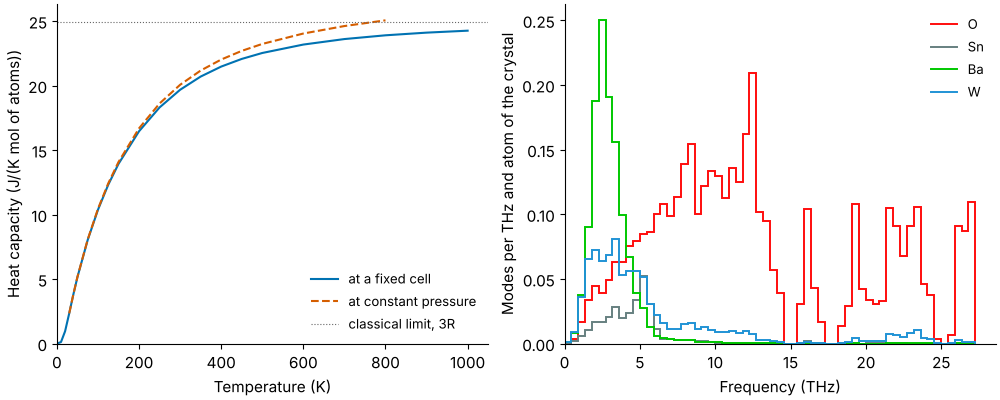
The lattice's heat capacity in S3 (left), and the density of the phonons from which it comes, divided among the elements by their shares of each mode's kinetic energy (right). The curve at constant pressure ends before the strain from warming passes 1.7% in the mean or 3% in one direction.

#### Stiffness

The cell was strained by ±0.6% in each of the six Voigt directions, with shears as engineering strains, and its atoms were relaxed each time. x, y and z are the Cartesian axes in which the conventional cell's unit vectors are a = (0.591, 0.806, 0.000), b = (−0.806, 0.591, 0.000), c = (−0.172, −0.235, 0.957). Stresses are in GPa, and positive in tension.

| Strain | xx | yy | zz | yz | xz | xy | Energy (meV/atom) | Largest shift (Å) |
| --- | --- | --- | --- | --- | --- | --- | --- | --- |
| +xx | 0.938 | 0.116 | 0.171 | −0.014 | −0.017 | −0.059 | 0.273 | 0.030 |
| −xx | −1.016 | −0.119 | −0.174 | 0.014 | 0.016 | 0.054 | 0.285 | 0.031 |
| +yy | 0.119 | 0.776 | 0.170 | −0.023 | −0.011 | −0.199 | 0.226 | 0.030 |
| −yy | −0.115 | −0.848 | −0.170 | 0.022 | 0.011 | 0.214 | 0.237 | 0.029 |
| +zz | 0.169 | 0.168 | 0.700 | 0.039 | 0.028 | −0.001 | 0.204 | 0.025 |
| −zz | −0.174 | −0.171 | −0.753 | −0.042 | −0.031 | 0.004 | 0.211 | 0.026 |
| +yz | −0.015 | −0.025 | 0.038 | 0.171 | 0.019 | −0.004 | 0.051 | 0.013 |
| −yz | 0.013 | 0.022 | −0.042 | −0.173 | −0.019 | 0.005 | 0.051 | 0.012 |
| +xz | −0.017 | −0.011 | 0.027 | 0.019 | 0.159 | −0.005 | 0.048 | 0.013 |
| −xz | 0.015 | 0.011 | −0.032 | −0.020 | −0.160 | 0.005 | 0.048 | 0.013 |
| +xy | −0.059 | −0.208 | −0.003 | −0.004 | −0.005 | 0.175 | 0.052 | 0.012 |
| −xy | 0.056 | 0.204 | 0.002 | 0.004 | 0.006 | −0.174 | 0.052 | 0.012 |

Each column of the stiffness is the difference between two such stresses over 0.012. So C₁₁ = (0.938 − (−1.016))/0.012 = 162.9 GPa. Making the matrix symmetric and giving it the relaxed structure's symmetry changes no entry by more than 0.2 GPa.

| C (GPa) | xx | yy | zz | yz | xz | xy |
| --- | --- | --- | --- | --- | --- | --- |
| xx | 162.9 | 19.6 | 28.6 | −2.3 | −2.7 | −9.5 |
| yy | 19.6 | 135.2 | 28.3 | −3.8 | −1.8 | −34.4 |
| zz | 28.6 | 28.3 | 121.1 | 6.7 | 4.9 | −0.4 |
| yz | −2.3 | −3.8 | 6.7 | 28.7 | 3.2 | −0.7 |
| xz | −2.7 | −1.8 | 4.9 | 3.2 | 26.6 | −0.8 |
| xy | −9.5 | −34.4 | −0.4 | −0.7 | −0.8 | 29.1 |

Its least eigenvalue is 17.4 GPa, so it resists every strain. Its inverse is the compliance S, and one over the sum of S's upper left nine entries is the static bulk modulus under even pressure, 53.6 GPa.

#### Grüneisen parameters

The force constants were calculated again in each of the twelve strained cells. A mode with eigenvector e and angular frequency ω then has γᵢ = −⟨e|∂D/∂εᵢ|e⟩/(2ω²) = −∂ln ω/∂εᵢ, where D is the dynamical matrix, and its volume parameter is the mean of γ along x, y and z. The optical modes at Γ are these. Each tensor is given the relaxed structure's symmetry, since a supercell can have less. Modes within 0.005 THz share their mean. No separate long-range electric term is added to the phonons, so the splitting of longitudinal from transverse optical modes is missing at Γ and rough near it.

| Mode | THz | Mostly | γ xx | γ yy | γ zz | γ volume |
| --- | --- | --- | --- | --- | --- | --- |
| 4 | 0.87 | W 41% | −0.46 | −0.69 | −0.78 | −0.64 |
| 5 | 1.16 | Ba 39% | 1.24 | 0.90 | 0.69 | 0.94 |
| 6 | 1.30 | Ba 42% | 1.71 | 1.24 | 6.11 | 3.02 |
| 7 | 1.48 | Ba 50% | 7.70 | 10.12 | 3.19 | 7.00 |
| 8 | 1.49 | Ba 47% | 8.21 | 11.63 | 1.91 | 7.25 |
| 9 | 1.77 | Ba 70% | 1.33 | 1.12 | 2.96 | 1.80 |
| 10 | 1.80 | Ba 67% | 0.61 | −0.08 | 0.62 | 0.39 |
| 11 | 1.92 | Ba 51% | 1.33 | 1.73 | 1.13 | 1.40 |
| 12 | 1.96 | Ba 72% | 2.04 | 1.09 | 1.60 | 1.58 |
| 13 | 2.01 | Ba 64% | 1.85 | 1.58 | 1.62 | 1.68 |
| 14 | 2.02 | Ba 46% | 1.88 | 1.35 | 3.01 | 2.08 |
| 15 | 2.12 | Ba 64% | 2.29 | 1.61 | 2.77 | 2.22 |
| 16 | 2.15 | Ba 54% | 1.45 | 1.92 | 3.35 | 2.24 |
| 17 | 2.30 | Ba 61% | 1.00 | 1.01 | 3.14 | 1.72 |
| 18 | 2.34 | Ba 79% | 1.37 | 0.89 | 3.00 | 1.75 |
| 19 | 2.36 | Ba 68% | 1.01 | 1.52 | 1.00 | 1.18 |
| 20 | 2.46 | Ba 73% | 1.76 | 1.71 | 1.29 | 1.59 |
| 21 | 2.51 | Ba 71% | 1.46 | 1.79 | 2.00 | 1.75 |
| 22 | 2.72 | Ba 79% | 1.18 | 1.04 | 4.23 | 2.15 |
| 23 | 2.84 | Ba 80% | 0.94 | 0.78 | 3.48 | 1.73 |
| 24 | 2.88 | Ba 60% | 1.24 | 1.37 | 2.03 | 1.55 |
| 25 | 2.94 | O 39% | 2.08 | 2.23 | 4.30 | 2.87 |
| 26 | 2.99 | Ba 55% | 1.94 | 1.82 | 2.49 | 2.08 |
| 27 | 3.09 | Ba 60% | 2.75 | 2.44 | 3.09 | 2.76 |
| 28 | 3.12 | Ba 53% | 1.12 | 1.11 | 4.66 | 2.29 |
| 29 | 3.13 | Ba 44% | 2.52 | 2.61 | 3.81 | 2.98 |
| 30 | 3.21 | O 52% | 3.20 | 3.02 | 2.85 | 3.02 |
| 31 | 3.28 | Ba 63% | 0.83 | 0.60 | 2.33 | 1.25 |
| 32 | 3.60 | Ba 62% | 0.98 | 0.79 | 1.12 | 0.96 |
| 33 | 3.65 | Ba 44% | 1.71 | 1.28 | 1.51 | 1.50 |
| 34 | 3.65 | Ba 40% | 1.71 | 1.28 | 1.51 | 1.50 |
| 35 | 3.71 | W 43% | 1.45 | 1.15 | 0.67 | 1.09 |
| 36 | 3.82 | Ba 46% | 2.72 | 2.49 | 0.94 | 2.05 |
| 37 | 4.12 | Ba 53% | 3.45 | 3.44 | 0.64 | 2.51 |
| 38 | 4.20 | O 52% | 1.28 | 0.82 | 2.53 | 1.55 |
| 39 | 4.25 | Ba 44% | 2.81 | 2.82 | 0.74 | 2.12 |
| 40 | 4.32 | W 47% | 0.34 | 0.19 | 1.78 | 0.77 |
| 41 | 4.48 | O 34% | 2.69 | 2.80 | 0.63 | 2.04 |
| 42 | 4.49 | W 46% | 1.12 | 1.00 | 1.00 | 1.04 |
| 43 | 4.66 | Ba 33% | 1.49 | 1.39 | 1.31 | 1.39 |
| 44 | 4.69 | O 38% | 2.68 | 2.57 | 0.65 | 1.96 |
| 45 | 4.91 | W 36% | 1.26 | 1.05 | 1.11 | 1.14 |
| 46 | 5.02 | O 38% | 1.44 | 1.15 | 1.57 | 1.39 |
| 47 | 5.05 | W 38% | 1.91 | 1.72 | 0.54 | 1.39 |
| 48 | 5.25 | O 39% | 1.17 | 0.69 | 0.00 | 0.62 |
| 49 | 5.28 | O 39% | 0.91 | 0.72 | 0.97 | 0.87 |
| 50 | 5.32 | O 35% | 0.96 | 0.82 | 1.50 | 1.09 |
| 51 | 5.36 | O 27% | 1.68 | 1.57 | 0.38 | 1.21 |
| 52 | 5.44 | O 52% | 1.90 | 1.67 | 1.12 | 1.56 |
| 53 | 5.57 | O 41% | 1.78 | 1.49 | 1.18 | 1.48 |
| 54 | 5.95 | O 59% | 1.64 | 1.45 | 0.85 | 1.31 |
| 55 | 5.95 | O 69% | 1.64 | 1.45 | 0.85 | 1.31 |
| 56 | 6.14 | O 87% | 1.71 | 1.92 | 1.10 | 1.57 |
| 57 | 6.20 | O 85% | 2.06 | 2.05 | 0.67 | 1.59 |
| 58 | 6.42 | O 88% | 2.12 | 2.27 | 0.94 | 1.78 |
| 59 | 6.50 | O 75% | 1.43 | 1.20 | 1.14 | 1.26 |
| 60 | 6.70 | O 87% | 1.36 | 1.29 | 0.78 | 1.14 |
| 61 | 6.88 | O 79% | 1.46 | 1.31 | 0.77 | 1.18 |
| 62 | 7.11 | O 86% | 1.60 | 1.55 | 1.36 | 1.50 |
| 63 | 7.30 | O 88% | 1.25 | 1.20 | 1.04 | 1.17 |
| 64 | 7.38 | O 86% | 1.42 | 1.45 | 1.05 | 1.31 |
| 65 | 7.79 | O 80% | 0.50 | 0.56 | 0.82 | 0.63 |
| 66 | 7.81 | O 88% | 0.53 | 0.62 | 1.08 | 0.74 |
| 67 | 8.02 | O 92% | 1.45 | 1.58 | 1.29 | 1.44 |
| 68 | 8.09 | O 94% | 0.89 | 1.12 | 0.29 | 0.77 |
| 69 | 8.22 | O 89% | 0.95 | 0.98 | 0.95 | 0.96 |
| 70 | 8.38 | O 86% | 1.09 | 1.01 | 1.19 | 1.10 |
| 71 | 8.43 | O 92% | 0.60 | 0.75 | 0.63 | 0.66 |
| 72 | 8.57 | O 90% | 1.19 | 1.18 | 0.73 | 1.03 |
| 73 | 8.81 | O 87% | 0.21 | −0.19 | 0.25 | 0.09 |
| 74 | 8.93 | O 88% | 0.75 | 1.01 | 0.52 | 0.76 |
| 75 | 9.20 | O 93% | 0.57 | 0.61 | 0.83 | 0.67 |
| 76 | 9.43 | O 87% | 0.48 | 0.48 | 0.89 | 0.62 |
| 77 | 9.57 | O 85% | 0.40 | 0.40 | 0.26 | 0.35 |
| 78 | 9.73 | O 92% | 0.71 | 0.68 | −0.08 | 0.44 |
| 79 | 9.85 | O 96% | 0.58 | 0.38 | 0.26 | 0.41 |
| 80 | 9.99 | O 91% | 0.50 | 0.45 | 0.66 | 0.54 |
| 81 | 10.10 | O 93% | 0.53 | 0.47 | 0.56 | 0.52 |
| 82 | 10.14 | O 95% | 0.60 | 0.61 | 0.63 | 0.61 |
| 83 | 10.37 | O 96% | 0.54 | 0.39 | 0.64 | 0.52 |
| 84 | 10.54 | O 84% | 0.22 | 0.14 | 0.38 | 0.25 |
| 85 | 10.63 | O 87% | 0.40 | 0.42 | 0.90 | 0.57 |
| 86 | 10.81 | O 86% | 0.34 | 0.34 | 0.58 | 0.42 |
| 87 | 10.87 | O 88% | 0.23 | 0.20 | 0.14 | 0.19 |
| 88 | 11.25 | O 93% | 0.56 | 0.49 | 0.01 | 0.35 |
| 89 | 11.32 | O 92% | 0.47 | 0.43 | 0.09 | 0.33 |
| 90 | 11.61 | O 93% | 0.58 | 0.77 | 0.55 | 0.63 |
| 91 | 11.67 | O 91% | 0.56 | 0.66 | 0.40 | 0.54 |
| 92 | 11.78 | O 94% | 0.55 | 0.61 | 0.41 | 0.52 |
| 93 | 11.99 | O 94% | 0.65 | 0.67 | 0.50 | 0.61 |
| 94 | 12.16 | O 88% | 0.39 | 0.43 | 0.35 | 0.39 |
| 95 | 12.29 | O 96% | 0.62 | 0.53 | 0.12 | 0.42 |
| 96 | 12.54 | O 98% | 0.54 | 0.54 | 0.35 | 0.47 |
| 97 | 12.63 | O 97% | 0.71 | 0.63 | 0.25 | 0.53 |
| 98 | 12.68 | O 98% | 0.56 | 0.60 | 0.24 | 0.47 |
| 99 | 13.05 | O 97% | 0.61 | 0.65 | 0.39 | 0.55 |
| 100 | 13.26 | O 98% | 0.60 | 0.60 | 0.39 | 0.53 |
| 101 | 13.30 | O 98% | 0.54 | 0.46 | 0.86 | 0.62 |
| 102 | 13.40 | O 98% | 0.54 | 0.48 | 0.79 | 0.60 |
| 103 | 14.15 | O 96% | 0.42 | 0.29 | 0.64 | 0.45 |
| 104 | 14.33 | O 97% | 0.46 | 0.36 | 0.66 | 0.49 |
| 105 | 15.73 | O 96% | 1.47 | 0.91 | 0.51 | 0.96 |
| 106 | 15.88 | O 98% | 0.45 | 0.36 | 0.69 | 0.50 |
| 107 | 16.06 | O 96% | 1.46 | 0.89 | 0.36 | 0.90 |
| 108 | 16.30 | O 98% | 0.57 | 0.43 | 0.59 | 0.53 |
| 109 | 18.38 | O 95% | 0.09 | −0.45 | 0.07 | −0.10 |
| 110 | 19.17 | O 95% | 0.20 | −0.12 | 0.39 | 0.16 |
| 111 | 19.17 | O 95% | 0.20 | −0.12 | 0.39 | 0.16 |
| 112 | 19.42 | O 96% | 0.48 | 0.28 | 0.66 | 0.48 |
| 113 | 19.99 | O 95% | 0.48 | 0.20 | 0.31 | 0.33 |
| 114 | 21.44 | O 95% | 0.00 | −0.19 | 0.04 | −0.05 |
| 115 | 21.55 | O 93% | 0.53 | 0.52 | 0.52 | 0.52 |
| 116 | 21.61 | O 92% | 0.48 | 0.47 | 0.41 | 0.46 |
| 117 | 21.77 | O 94% | −0.38 | −0.69 | −0.01 | −0.36 |
| 118 | 21.90 | O 95% | −0.35 | −0.61 | −0.04 | −0.33 |
| 119 | 22.35 | O 94% | −0.14 | −0.31 | 0.02 | −0.14 |
| 120 | 22.51 | O 93% | 0.62 | 0.51 | 0.38 | 0.50 |
| 121 | 22.68 | O 93% | 0.48 | 0.32 | 0.21 | 0.34 |
| 122 | 22.86 | O 91% | 0.18 | 0.19 | 0.78 | 0.38 |
| 123 | 23.04 | O 91% | 0.20 | 0.23 | 0.78 | 0.41 |
| 124 | 23.29 | O 91% | 0.54 | 0.33 | 0.34 | 0.40 |
| 125 | 23.31 | O 90% | 0.13 | 0.05 | 0.25 | 0.14 |
| 126 | 23.40 | O 90% | 0.10 | −0.03 | 0.12 | 0.06 |
| 127 | 25.75 | O 97% | 0.26 | 0.18 | 0.21 | 0.22 |
| 128 | 25.91 | O 96% | 0.29 | 0.21 | 0.27 | 0.26 |
| 129 | 26.81 | O 99% | 0.27 | 0.19 | 0.36 | 0.27 |
| 130 | 26.89 | O 99% | 0.29 | 0.16 | 0.27 | 0.24 |
| 131 | 26.96 | O 98% | 0.24 | 0.20 | 0.07 | 0.17 |
| 132 | 26.96 | O 99% | 0.24 | 0.20 | 0.07 | 0.17 |

Over the whole mesh, with the branches numbered by frequency at each wave vector:

| Branch | Range (THz) | Mean γ | Its standard deviation | Heat capacity at 300 K (k) | Mostly |
| --- | --- | --- | --- | --- | --- |
| 1 | 0.49i to 1.41 | 2.85 | 1.13 | 0.973 | W 39% |
| 2 | 0.33 to 1.71 | 2.78 | 0.86 | 0.997 | Ba 40% |
| 3 | 0.37 to 1.79 | 2.73 | 1.14 | 0.996 | Ba 40% |
| 4 | 0.87 to 1.93 | 2.72 | 0.85 | 0.995 | Ba 45% |
| 5 | 0.98 to 2.06 | 2.81 | 0.74 | 0.994 | Ba 45% |
| 6 | 1.27 to 2.15 | 2.97 | 0.77 | 0.994 | Ba 49% |
| 7 | 1.45 to 2.18 | 3.06 | 1.21 | 0.993 | Ba 51% |
| 8 | 1.47 to 2.28 | 2.97 | 1.06 | 0.992 | Ba 53% |
| 9 | 1.63 to 2.29 | 2.28 | 0.42 | 0.992 | Ba 56% |
| 10 | 1.79 to 2.37 | 2.17 | 0.51 | 0.991 | Ba 59% |
| 11 | 1.85 to 2.37 | 2.29 | 0.49 | 0.991 | Ba 60% |
| 12 | 1.91 to 2.46 | 2.33 | 0.52 | 0.990 | Ba 63% |
| 13 | 1.98 to 2.52 | 2.14 | 0.40 | 0.989 | Ba 61% |
| 14 | 2.02 to 2.57 | 2.27 | 0.38 | 0.989 | Ba 63% |
| 15 | 2.06 to 2.61 | 2.24 | 0.39 | 0.988 | Ba 64% |
| 16 | 2.16 to 2.65 | 2.07 | 0.36 | 0.987 | Ba 66% |
| 17 | 2.23 to 2.70 | 2.05 | 0.31 | 0.987 | Ba 67% |
| 18 | 2.31 to 2.75 | 2.02 | 0.30 | 0.986 | Ba 68% |
| 19 | 2.33 to 2.81 | 1.96 | 0.37 | 0.986 | Ba 65% |
| 20 | 2.47 to 2.85 | 2.10 | 0.27 | 0.985 | Ba 68% |
| 21 | 2.50 to 2.89 | 1.96 | 0.21 | 0.984 | Ba 69% |
| 22 | 2.57 to 2.98 | 1.96 | 0.26 | 0.984 | Ba 66% |
| 23 | 2.76 to 3.01 | 1.91 | 0.32 | 0.983 | Ba 64% |
| 24 | 2.85 to 3.09 | 2.13 | 0.25 | 0.982 | Ba 57% |
| 25 | 2.90 to 3.11 | 2.00 | 0.27 | 0.981 | Ba 58% |
| 26 | 2.99 to 3.20 | 2.11 | 0.27 | 0.980 | Ba 51% |
| 27 | 3.06 to 3.26 | 1.95 | 0.29 | 0.979 | Ba 54% |
| 28 | 3.12 to 3.31 | 2.03 | 0.28 | 0.978 | Ba 48% |
| 29 | 3.15 to 3.38 | 1.94 | 0.26 | 0.977 | Ba 48% |
| 30 | 3.23 to 3.51 | 1.90 | 0.20 | 0.976 | Ba 48% |
| 31 | 3.33 to 3.55 | 1.87 | 0.26 | 0.975 | Ba 47% |
| 32 | 3.41 to 3.63 | 1.62 | 0.33 | 0.974 | Ba 46% |
| 33 | 3.44 to 3.73 | 1.72 | 0.30 | 0.973 | Ba 46% |
| 34 | 3.51 to 3.76 | 1.86 | 0.27 | 0.972 | Ba 46% |
| 35 | 3.62 to 3.84 | 1.77 | 0.26 | 0.971 | Ba 46% |
| 36 | 3.66 to 3.99 | 1.78 | 0.19 | 0.970 | Ba 46% |
| 37 | 3.68 to 4.12 | 1.72 | 0.26 | 0.968 | Ba 39% |
| 38 | 3.73 to 4.24 | 1.60 | 0.15 | 0.966 | Ba 37% |
| 39 | 3.88 to 4.27 | 1.55 | 0.20 | 0.965 | O 34% |
| 40 | 3.98 to 4.43 | 1.37 | 0.20 | 0.963 | O 33% |
| 41 | 4.07 to 4.48 | 1.43 | 0.20 | 0.961 | O 32% |
| 42 | 4.25 to 4.52 | 1.64 | 0.21 | 0.959 | O 38% |
| 43 | 4.31 to 4.69 | 1.45 | 0.20 | 0.957 | O 39% |
| 44 | 4.36 to 4.71 | 1.29 | 0.24 | 0.956 | O 38% |
| 45 | 4.58 to 4.95 | 1.24 | 0.10 | 0.954 | O 34% |
| 46 | 4.66 to 5.04 | 1.26 | 0.13 | 0.952 | O 35% |
| 47 | 4.85 to 5.08 | 1.33 | 0.14 | 0.949 | O 43% |
| 48 | 5.03 to 5.27 | 1.07 | 0.17 | 0.946 | O 46% |
| 49 | 5.09 to 5.33 | 1.00 | 0.20 | 0.944 | O 39% |
| 50 | 5.16 to 5.41 | 0.93 | 0.09 | 0.942 | O 34% |
| 51 | 5.28 to 5.50 | 1.03 | 0.11 | 0.940 | O 38% |
| 52 | 5.37 to 5.66 | 1.43 | 0.14 | 0.937 | O 53% |
| 53 | 5.52 to 5.79 | 1.40 | 0.12 | 0.935 | O 54% |
| 54 | 5.62 to 5.96 | 1.27 | 0.26 | 0.931 | O 54% |
| 55 | 5.69 to 6.07 | 1.30 | 0.21 | 0.928 | O 65% |
| 56 | 5.96 to 6.23 | 1.27 | 0.15 | 0.923 | O 75% |
| 57 | 6.18 to 6.37 | 1.33 | 0.21 | 0.920 | O 73% |
| 58 | 6.34 to 6.61 | 1.28 | 0.16 | 0.916 | O 79% |
| 59 | 6.50 to 6.85 | 1.33 | 0.11 | 0.911 | O 81% |
| 60 | 6.66 to 7.03 | 1.30 | 0.14 | 0.907 | O 87% |
| 61 | 6.79 to 7.20 | 1.16 | 0.12 | 0.901 | O 84% |
| 62 | 7.02 to 7.35 | 1.15 | 0.13 | 0.897 | O 85% |
| 63 | 7.22 to 7.60 | 1.12 | 0.09 | 0.892 | O 86% |
| 64 | 7.35 to 7.72 | 1.17 | 0.12 | 0.887 | O 88% |
| 65 | 7.57 to 7.97 | 0.99 | 0.20 | 0.882 | O 87% |
| 66 | 7.65 to 8.14 | 0.97 | 0.15 | 0.878 | O 87% |
| 67 | 7.79 to 8.29 | 0.91 | 0.17 | 0.874 | O 86% |
| 68 | 7.94 to 8.43 | 0.92 | 0.12 | 0.870 | O 87% |
| 69 | 8.07 to 8.50 | 0.87 | 0.12 | 0.866 | O 87% |
| 70 | 8.19 to 8.61 | 0.83 | 0.13 | 0.862 | O 88% |
| 71 | 8.24 to 8.91 | 0.74 | 0.14 | 0.859 | O 88% |
| 72 | 8.35 to 9.00 | 0.75 | 0.19 | 0.854 | O 88% |
| 73 | 8.84 to 9.10 | 0.54 | 0.16 | 0.845 | O 87% |
| 74 | 8.95 to 9.31 | 0.50 | 0.12 | 0.841 | O 88% |
| 75 | 9.06 to 9.37 | 0.52 | 0.11 | 0.837 | O 88% |
| 76 | 9.18 to 9.50 | 0.59 | 0.08 | 0.833 | O 88% |
| 77 | 9.43 to 9.81 | 0.51 | 0.10 | 0.825 | O 90% |
| 78 | 9.55 to 9.92 | 0.42 | 0.06 | 0.820 | O 91% |
| 79 | 9.77 to 9.97 | 0.44 | 0.06 | 0.816 | O 92% |
| 80 | 9.93 to 10.16 | 0.45 | 0.05 | 0.810 | O 92% |
| 81 | 10.07 to 10.30 | 0.45 | 0.08 | 0.805 | O 93% |
| 82 | 10.19 to 10.49 | 0.50 | 0.06 | 0.801 | O 92% |
| 83 | 10.35 to 10.63 | 0.48 | 0.05 | 0.794 | O 93% |
| 84 | 10.52 to 10.78 | 0.48 | 0.08 | 0.790 | O 92% |
| 85 | 10.64 to 11.12 | 0.49 | 0.07 | 0.781 | O 91% |
| 86 | 10.83 to 11.23 | 0.47 | 0.08 | 0.777 | O 92% |
| 87 | 11.12 to 11.34 | 0.43 | 0.09 | 0.769 | O 93% |
| 88 | 11.22 to 11.52 | 0.41 | 0.06 | 0.764 | O 93% |
| 89 | 11.32 to 11.79 | 0.50 | 0.07 | 0.756 | O 93% |
| 90 | 11.60 to 11.85 | 0.55 | 0.05 | 0.752 | O 94% |
| 91 | 11.69 to 12.05 | 0.55 | 0.04 | 0.747 | O 94% |
| 92 | 11.79 to 12.08 | 0.56 | 0.05 | 0.744 | O 94% |
| 93 | 11.97 to 12.25 | 0.54 | 0.08 | 0.737 | O 94% |
| 94 | 12.14 to 12.40 | 0.46 | 0.05 | 0.733 | O 94% |
| 95 | 12.22 to 12.53 | 0.51 | 0.04 | 0.730 | O 95% |
| 96 | 12.37 to 12.59 | 0.49 | 0.03 | 0.725 | O 96% |
| 97 | 12.52 to 12.66 | 0.50 | 0.03 | 0.721 | O 97% |
| 98 | 12.58 to 12.79 | 0.51 | 0.03 | 0.717 | O 97% |
| 99 | 12.64 to 13.08 | 0.56 | 0.03 | 0.713 | O 97% |
| 100 | 12.79 to 13.26 | 0.50 | 0.03 | 0.706 | O 97% |
| 101 | 13.05 to 13.50 | 0.53 | 0.03 | 0.694 | O 96% |
| 102 | 13.20 to 13.60 | 0.51 | 0.04 | 0.691 | O 97% |
| 103 | 13.78 to 14.20 | 0.45 | 0.03 | 0.671 | O 96% |
| 104 | 14.01 to 14.34 | 0.47 | 0.01 | 0.664 | O 97% |
| 105 | 15.73 to 16.06 | 0.89 | 0.10 | 0.600 | O 97% |
| 106 | 15.91 to 16.24 | 0.74 | 0.12 | 0.592 | O 97% |
| 107 | 16.06 to 16.42 | 0.67 | 0.07 | 0.584 | O 97% |
| 108 | 16.32 to 16.94 | 0.55 | 0.07 | 0.567 | O 96% |
| 109 | 18.41 to 19.22 | 0.16 | 0.16 | 0.493 | O 96% |
| 110 | 18.88 to 19.39 | 0.30 | 0.09 | 0.482 | O 96% |
| 111 | 19.24 to 19.57 | 0.35 | 0.12 | 0.473 | O 95% |
| 112 | 19.43 to 19.80 | 0.37 | 0.13 | 0.467 | O 95% |
| 113 | 19.95 to 21.36 | 0.19 | 0.12 | 0.439 | O 94% |
| 114 | 20.07 to 21.56 | 0.16 | 0.15 | 0.427 | O 94% |
| 115 | 21.22 to 21.64 | 0.11 | 0.16 | 0.405 | O 93% |
| 116 | 21.43 to 21.79 | 0.11 | 0.20 | 0.400 | O 93% |
| 117 | 21.63 to 22.06 | 0.10 | 0.26 | 0.394 | O 93% |
| 118 | 21.79 to 22.28 | 0.02 | 0.23 | 0.388 | O 93% |
| 119 | 22.01 to 22.77 | 0.16 | 0.21 | 0.379 | O 93% |
| 120 | 22.27 to 22.86 | 0.17 | 0.14 | 0.373 | O 93% |
| 121 | 22.65 to 23.17 | 0.33 | 0.04 | 0.361 | O 92% |
| 122 | 22.83 to 23.38 | 0.30 | 0.05 | 0.356 | O 91% |
| 123 | 23.04 to 23.62 | 0.29 | 0.09 | 0.347 | O 91% |
| 124 | 23.23 to 23.65 | 0.26 | 0.07 | 0.345 | O 91% |
| 125 | 23.28 to 24.08 | 0.19 | 0.06 | 0.335 | O 91% |
| 126 | 23.41 to 24.80 | 0.15 | 0.08 | 0.325 | O 91% |
| 127 | 25.73 to 26.28 | 0.21 | 0.03 | 0.278 | O 97% |
| 128 | 25.90 to 26.31 | 0.18 | 0.04 | 0.276 | O 97% |
| 129 | 26.31 to 26.82 | 0.20 | 0.02 | 0.264 | O 98% |
| 130 | 26.38 to 26.91 | 0.19 | 0.02 | 0.263 | O 98% |
| 131 | 26.87 to 27.19 | 0.24 | 0.03 | 0.255 | O 99% |
| 132 | 26.94 to 27.26 | 0.23 | 0.01 | 0.253 | O 99% |

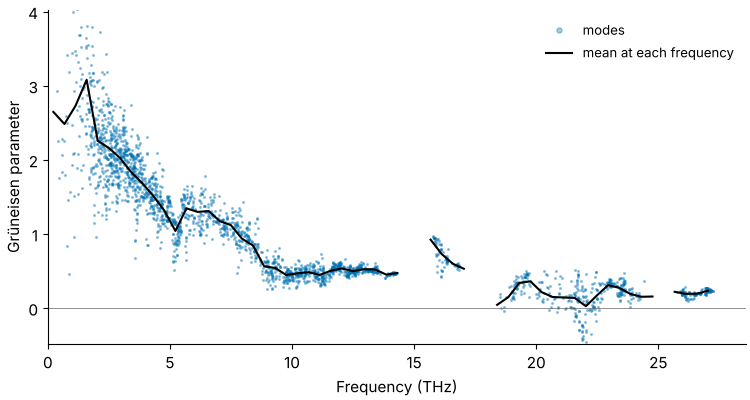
The volume Grüneisen parameters of 2,500 modes of S3 picked at random from the mesh, of which 20 lie outside the plot. A positive one softens as the crystal swells. Modes with a negative one hold 0.8% of the heat capacity at 300 K.

#### Expansion to first order

Warming at a fixed cell builds up a thermal pressure, positive in compression, whose slope with temperature is Σ c·γᵢ/V over the modes, where c is a mode's heat capacity. Letting the cell yield turns that into α = S·Σ c·γ/V. At 300 K, Cv = 2.3662 k per atom and V = 15.174 Å³ per atom, so Cv/V = 2.1530 MPa/K.

| Direction | γ, weighted by heat capacity | Thermal pressure's slope (MPa/K) | α (10⁻⁶/K) |
| --- | --- | --- | --- |
| xx | 1.368 | 2.946 | 15.24 |
| yy | 1.307 | 2.815 | 23.57 |
| zz | 1.187 | 2.556 | 10.91 |
| yz | 0.165 | 0.356 | 13.76 |
| xz | 0.121 | 0.261 | 10.09 |
| xy | −0.097 | −0.208 | 26.45 |

The first three add up to a volume coefficient of 49.7×10⁻⁶/K, and the shears are engineering strains. The tensor's principal values are 5.5, 8.0, 36.2×10⁻⁶/K. Zero-point motion alone swells the static cell by 0.61% in volume. The heat capacity at constant pressure adds T·V·α·C·α, which is 0.0465 k per atom at 300 K.

| T (K) | γ = αBV/Cv | α along a (10⁻⁶/K) | along b | along c | α volume | Volume over the static one (%) | Cp (J/(K mol of atoms)) |
| --- | --- | --- | --- | --- | --- | --- | --- |
| 30 | 2.450 | 9.81 | −0.13 | 1.00 | 11.70 | 0.622 | 2.341 |
| 40 | 2.255 | 13.72 | 0.36 | 1.90 | 17.47 | 0.636 | 3.800 |
| 50 | 2.119 | 16.90 | 0.89 | 2.66 | 22.28 | 0.656 | 5.163 |
| 75 | 1.885 | 22.60 | 1.95 | 4.06 | 30.92 | 0.724 | 8.069 |
| 100 | 1.723 | 26.31 | 2.66 | 5.01 | 36.50 | 0.809 | 10.441 |
| 125 | 1.604 | 28.78 | 3.19 | 5.72 | 40.32 | 0.905 | 12.416 |
| 150 | 1.512 | 30.43 | 3.64 | 6.27 | 43.03 | 1.009 | 14.075 |
| 200 | 1.383 | 32.22 | 4.40 | 7.08 | 46.47 | 1.234 | 16.683 |
| 250 | 1.296 | 32.97 | 5.04 | 7.65 | 48.47 | 1.472 | 18.612 |
| 300 | 1.237 | 33.27 | 5.54 | 8.05 | 49.72 | 1.717 | 20.061 |
| 350 | 1.196 | 33.38 | 5.92 | 8.35 | 50.54 | 1.968 | 21.164 |
| 400 | 1.166 | 33.41 | 6.22 | 8.57 | 51.12 | 2.222 | 22.017 |
| 450 | 1.143 | 33.40 | 6.45 | 8.74 | 51.53 | 2.479 | 22.689 |
| 500 | 1.127 | 33.38 | 6.64 | 8.87 | 51.83 | 2.737 | 23.227 |
| 600 | 1.104 | 33.34 | 6.89 | 9.05 | 52.24 | 3.258 | 24.034 |
| 700 | 1.089 | 33.30 | 7.06 | 9.16 | 52.50 | 3.782 | 24.614 |
| 800 | 1.079 | 33.26 | 7.18 | 9.24 | 52.67 | 4.308 | 25.057 |

Under 30 K the mesh is too coarse for the few modes that count. By 900 K the strain from warming has passed 1.7% in the mean or 3% in one direction, and a theory of first order gives no value.

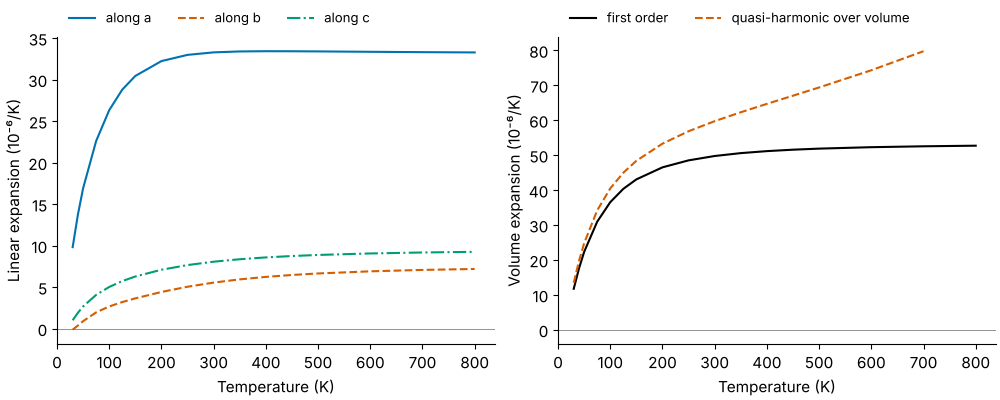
The coefficients of thermal expansion of S3, along the conventional cell's axes to first order (left) and of its volume (right). The first-order curves end before the strain from warming passes 1.7% in the mean or 3% in one direction. The quasi-harmonic curve ends where its least free energy leaves the volumes in the fit, or at 1,000 K.

#### The quasi-harmonic approximation over volume

At each of these volumes the cell's shape and the atoms were relaxed in the static potential, and the phonons were calculated again. Energies are in meV per atom, the static one being measured from the static minimum.

| Change (%) | Volume (Å³/atom) | Static energy | Static pressure (GPa) | Lowest mode (THz) | Mean (THz) | Phonons' free energy at 0 K | 300 K | 600 K | 900 K | In the fit |
| --- | --- | --- | --- | --- | --- | --- | --- | --- | --- | --- |
| −3.5 | 14.643 | 3.42 | 2.159 | 0.48i | 9.978 | 61.90 | 25.16 | −74.43 | −211.07 | yes |
| −2.0 | 14.870 | 1.07 | 1.164 | 0.48i | 9.897 | 61.39 | 23.85 | −76.89 | −214.72 | yes |
| −1.0 | 15.022 | 0.26 | 0.557 | 0.49i | 9.844 | 61.07 | 22.95 | −78.59 | −217.23 | yes |
| 0.0 | 15.174 | 0.00 | 0.000 | 0.49i | 9.789 | 60.72 | 21.98 | −80.44 | −219.98 | yes |
| 1.0 | 15.325 | 0.25 | −0.526 | 0.49i | 9.739 | 60.41 | 21.10 | −82.09 | −222.43 | yes |
| 2.0 | 15.477 | 0.99 | −1.035 | 0.50i | 9.687 | 60.09 | 20.19 | −83.83 | −225.02 | yes |
| 3.5 | 15.705 | 2.97 | −1.745 | 0.51i | 9.609 | 59.61 | 18.77 | −86.53 | −229.02 | yes |
| 5.0 | 15.932 | 5.92 | −2.392 | 0.50i | 9.530 | 59.12 | 17.22 | −89.45 | −233.32 | yes |
| 7.0 | 16.236 | 11.09 | −3.143 | 0.50i | 9.444 | 58.59 | 15.86 | −92.04 | −237.20 | no |
| 9.5 | 16.615 | 19.60 | −4.002 | 0.49i | 9.334 | 57.90 | 13.80 | −95.95 | −243.00 | no |

Modes that are imaginary or under 0.1 THz are left out of the sums, and take their entropy with them. So the fit uses the longest run of volumes round the static one in which a real lowest mode keeps a third of its frequency, the share that is left out changes by under 0.05%, the cell relaxed, and the results lie on smooth curves.

The static energy is fitted by a third-order Birch–Murnaghan curve, which gives the calculated pressures within 0.03 GPa, and the phonons' free energy by a parabola, which misses it at 300 K by at most 0.056 meV per atom. Their sum F is least at the equilibrium volume. There B = V·∂²F/∂V², α = (∂s/∂V)/B with s the entropy, and Cp = Cv + T·V·B·α².

| T (K) | Volume (Å³/atom) | B (GPa) | α volume (10⁻⁶/K) | The same to first order | Cp (J/(K mol of atoms)) |
| --- | --- | --- | --- | --- | --- |
| 0 | 15.2708 | 53.6 | 0.0 | 0.0 | 0.000 |
| 50 | 15.2788 | 53.2 | 24.8 | 22.3 | 5.236 |
| 75 | 15.2901 | 52.8 | 34.2 | 30.9 | 8.149 |
| 100 | 15.3046 | 52.4 | 40.4 | 36.5 | 10.525 |
| 125 | 15.3207 | 52.0 | 44.9 | 40.3 | 12.506 |
| 150 | 15.3388 | 51.5 | 48.3 | 43.0 | 14.170 |
| 200 | 15.3778 | 50.6 | 53.3 | 46.5 | 16.792 |
| 250 | 15.4204 | 49.6 | 56.8 | 48.5 | 18.739 |
| 300 | 15.4652 | 48.6 | 59.7 | 49.7 | 20.215 |
| 350 | 15.5126 | 47.6 | 62.2 | 50.5 | 21.353 |
| 400 | 15.5619 | 46.5 | 64.6 | 51.1 | 22.249 |
| 450 | 15.6132 | 45.5 | 67.0 | 51.5 | 22.973 |
| 500 | 15.6664 | 44.4 | 69.3 | 51.8 | 23.574 |
| 600 | 15.7793 | 42.2 | 74.3 | 52.2 | 24.542 |
| 700 | 15.9011 | 40.0 | 79.7 | 52.5 | 25.337 |

By 800 K the least free energy has left the volumes in the fit, and no value is given.

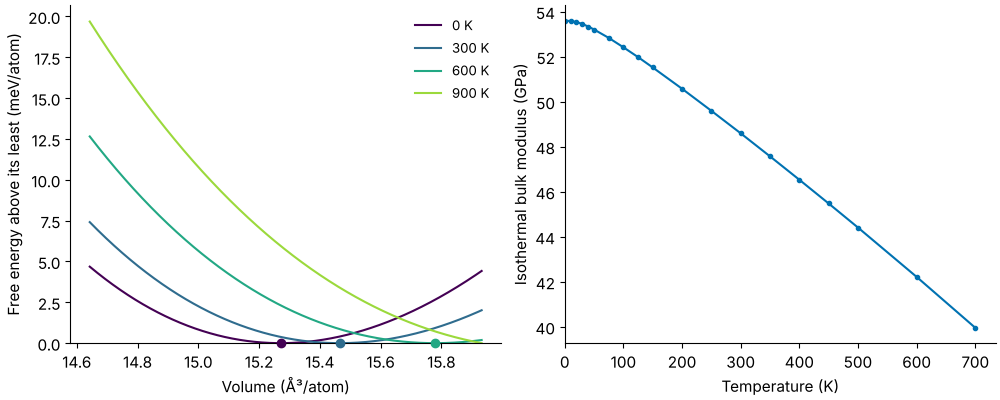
The fitted quasi-harmonic free energy of S3 against volume, each curve measured from its own lowest value, with a dot on each minimum that lies inside the range (left). The bulk modulus is the curvature at the minimum (right).

#### Error bars

The first-order calculation was repeated with a supercell of 1012 atoms, a mesh of 6×6×4 and strains of ±1.0%. Its lowest mode is 0.23i THz. At 300 K the two runs give the following.

| Run | α along a (10⁻⁶/K) | along b | along c | α volume | γ = αBV/Cv | Static B (GPa) | Cp (J/(K mol of atoms)) | Entropy (J/(K mol of atoms)) |
| --- | --- | --- | --- | --- | --- | --- | --- | --- |
| Main | 33.27 | 5.54 | 8.05 | 49.72 | 1.24 | 53.58 | 20.06 | 24.77 |
| Repeated | 35.15 | 4.20 | 9.51 | 51.37 | 1.28 | 53.85 | 20.08 | 24.78 |

The fit over volume was repeated without an outer volume.

| Fit | B (GPa) | α volume (10⁻⁶/K) |
| --- | --- | --- |
| All volumes | 48.59 | 59.69 |
| Without the smallest | 48.53 | 59.79 |
| Without the largest | 48.94 | 58.37 |

| Value | Source | Arithmetic | Change |
| --- | --- | --- | --- |
| Volume expansion, first order (10⁻⁶/K) | supercell, mesh and strain | 51.37 − 49.72 | 1.65 |
| Volume expansion, first order (10⁻⁶/K) | the two theories | 59.69 − 49.72 | 9.97 |
| Volume expansion, quasi-harmonic over volume (10⁻⁶/K) | the two theories | 49.72 − 59.69 | −9.97 |
| Volume expansion, quasi-harmonic over volume (10⁻⁶/K) | the fit's range | 58.37 − 59.69 | −1.32 |
| Grüneisen parameter, αBV/Cv | supercell, mesh and strain | 1.28 − 1.24 | 0.04 |
| Grüneisen parameter, αBV/Cv | the two theories | 9.97 × 0.0249, which is BV/Cv in 10⁶ K | 0.25 |
| Cp (J/(K mol of atoms)) | supercell, mesh and strain | 20.08 − 20.06 | 0.02 |
| Cp (J/(K mol of atoms)) | the expansion's bar | 2 × 10.11/49.72 × 0.39, which is Cp − Cv | 0.16 |
| Vibrational entropy (J/(K mol of atoms)) | supercell, mesh and strain | 24.78 − 24.77 | 0.01 |
| Static bulk modulus (GPa) | supercell, mesh and strain | 53.85 − 53.58 | 0.27 |
| Bulk modulus, quasi-harmonic over volume (GPa) | the fit's range | 48.94 − 48.59 | 0.35 |

A value's bar is the root of the sum of the squares of its changes, and at least one in the last place that is printed.

### The polymorph's values

| At 300 K | Value | Error bar | The bar covers |
| --- | --- | --- | --- |
| Volume expansion, first order (10⁻⁶/K) | 49.7 | ±10.1 | supercell, mesh and strain; the two theories |
| Volume expansion, quasi-harmonic over volume (10⁻⁶/K) | 59.7 | ±10.1 | the two theories; the fit's range |
| Grüneisen parameter, αBV/Cv | 1.24 | ±0.25 | supercell, mesh and strain; the two theories |
| Cp (J/(K mol of atoms)) | 20.06 | ±0.16 | supercell, mesh and strain; the expansion's bar |
| Vibrational entropy (J/(K mol of atoms)) | 24.77 | ±0.01 | supercell, mesh and strain |
| Static bulk modulus (GPa) | 53.6 | ±0.3 | supercell, mesh and strain |
| Bulk modulus, quasi-harmonic over volume (GPa) | 48.6 | ±0.3 | the fit's range |
| Cp (J/(g K)) | 0.306 | ±0.002 | supercell, mesh and strain; the expansion's bar |
| Debye temperature of the hot limit, from the mean square frequency (K) | 758 | not calculated | nothing |

The linear expansion of S3 at 300 K, to first order and in 10⁻⁶/K, is:

| Run | Along a | Along b | Along c | Least principal value | Middle | Greatest |
| --- | --- | --- | --- | --- | --- | --- |
| Main | 33.3 | 5.5 | 8.1 | 5.5 | 8.0 | 36.2 |
| Repeated with other settings | 35.1 | 4.2 | 9.5 | 4.2 | 9.5 | 37.7 |

As a test, six supercells were drawn from the harmonic phonons' own distribution of displacements, with zero-point motion. This is the rms force that the harmonic constants miss in them, as a share of the whole, at the first of 100, 300 and 600 K where it passes 40%. The test's supercell is smaller than the phonons', and has harmonic constants of its own. A large share need not shift an element's mean frequency much.

| T (K) | All atoms of S3 | O | Sn | Ba | W |
| --- | --- | --- | --- | --- | --- |
| 600 | 35% | 36% | 38% | 44% | 31% |

No bar covers anharmonicity beyond the quasi-harmonic level or the functional's error. With the force constants interpolated between the supercell's own wave vectors, S3 has imaginary modes down to 0.60i THz, which are left out of any sum that meets them. At q = (−1/6, 0, 1/6) in the conventional cell's reciprocal axes, interpolation gives 0.60i THz, and a supercell that holds that wave vector gives 0.41 THz. So that mode is an artefact of the interpolation. False softness tends to overstate the atoms' thermal motion, and makes other values that hang on the lowest modes less sure. For Ba in S3 44% of the rms force isn't harmonic at 600 K, so that element's motion is rough from there. No separate long-range electric term is added to the phonons, so the splitting of longitudinal from transverse optical modes is missing at Γ and rough near it. Values above room temperature assume that the phase survives.

## Thermal conductivity of the lattice of polymorph S3

The phonons here are calculated in the learned interatomic potential that was used for the structure search.

Phonons carry heat in two ways. Each mode travels as a particle until it is scattered, which gives κ = Σ c·v·v·τ/V from its heat capacity c, group velocity v and lifetime τ. Where branches lie closer together than their widths, heat also passes between them like a wave. That second part, the coherence, comes from the terms of the Green–Kubo formula that join two different branches at one wave vector, each weighted by a Lorentzian of their difference in frequency with the sum of their widths. It is negligible in simple crystals, but its share grows with temperature, and it can dominate in large or soft cells. Both need the modes' widths, and so the cubic part of the energy.

### Polymorph S3

The structure (44 atoms in the primitive cell) is at rest in the potential, and its harmonic constants come from a supercell of 3124 atoms.

#### How anharmonic it is

Six supercells were drawn at each temperature from the harmonic phonons' own distribution of displacements, with zero-point motion and without modes under 0.3 THz. The measure is the rms of the force that the harmonic constants miss, over the rms of the whole force. The test's supercell is smaller than the phonons', and has harmonic constants of its own. Perturbation theory is taken here to be rough where that passes 0.4.

| T (K) | All atoms | O | Sn | Ba | W |
| --- | --- | --- | --- | --- | --- |
| 100 | 0.171 | 0.159 | 0.232 | 0.183 | 0.185 |
| 300 | 0.237 | 0.234 | 0.291 | 0.289 | 0.228 |
| 600 | 0.350 | 0.356 | 0.383 | 0.442 | 0.307 |

#### Third-order force constants

Each atom of the primitive cell was moved by ±0.03 Å along each axis, together with each atom within 5.30 Å of it, in a supercell of 176 atoms. That took 68,040 supercells. From the force F on a third atom, Φ = −[F(+,+) − F(+,−) − F(−,+) + F(−,−)]/(4h²), where h is the step. The constants were kept for the 39,272 ordered sets of three atoms, the first in the primitive cell, that all lie within that range of one another. They should not depend on the order of the three, and averaging over the orders changed them by 0.32%. They should also sum to zero over any one atom, since moving the whole crystal costs nothing. The cut-off breaks that rule slightly, and restoring it changed them by 1.27%.

#### Widths

A mode decays into two others, or merges with one, at a rate given by the golden rule, and its width is that rate over 2π. The sum runs over a mesh of 90 wave vectors, of which 32 are distinct, with tetrahedra for the conservation of energy. Natural isotopes add a width that doesn't depend on temperature. Widths here are full widths in THz, and a lifetime is τ = 1/(2π × width). These are the optical modes at Γ. The rule fails for a mode that is wider than its frequency, and overstates the isotopes' width in a flat branch. No separate long-range electric term is added to the phonons, so the splitting of longitudinal from transverse optical modes is missing at Γ and rough near it.

| Mode | THz | Width at 100 K | 300 K | 600 K | From isotopes | Lifetime at 300 K (ps) |
| --- | --- | --- | --- | --- | --- | --- |
| 4 | 0.87 | 0.0082 | 0.0297 | 0.0608 | 0.0000 | 5.36 |
| 5 | 1.16 | 0.0032 | 0.0119 | 0.0245 | 0.0000 | 13.3 |
| 6 | 1.30 | 0.0450 | 0.1605 | 0.3279 | 0.0000 | 0.991 |
| 7 | 1.48 | 0.0342 | 0.1216 | 0.2487 | 0.0000 | 1.31 |
| 8 | 1.49 | 0.0236 | 0.0832 | 0.1708 | 0.0000 | 1.91 |
| 9 | 1.77 | 0.0136 | 0.0489 | 0.1003 | 0.0001 | 3.25 |
| 10 | 1.80 | 0.0178 | 0.0652 | 0.1342 | 0.0001 | 2.44 |
| 11 | 1.92 | 0.0138 | 0.0530 | 0.1100 | 0.0001 | 3.00 |
| 12 | 1.96 | 0.0185 | 0.0665 | 0.1364 | 0.0002 | 2.39 |
| 13 | 2.01 | 0.0166 | 0.0617 | 0.1274 | 0.0002 | 2.57 |
| 14 | 2.02 | 0.0298 | 0.1072 | 0.2198 | 0.0001 | 1.48 |
| 15 | 2.12 | 0.0208 | 0.0760 | 0.1566 | 0.0002 | 2.09 |
| 16 | 2.15 | 0.0291 | 0.1048 | 0.2145 | 0.0001 | 1.52 |
| 17 | 2.30 | 0.0216 | 0.0764 | 0.1566 | 0.0002 | 2.08 |
| 18 | 2.34 | 0.0150 | 0.0567 | 0.1181 | 0.0003 | 2.79 |
| 19 | 2.36 | 0.0182 | 0.0697 | 0.1441 | 0.0003 | 2.28 |
| 20 | 2.46 | 0.0243 | 0.0876 | 0.1799 | 0.0003 | 1.81 |
| 21 | 2.51 | 0.0274 | 0.1006 | 0.2070 | 0.0002 | 1.58 |
| 22 | 2.72 | 0.0250 | 0.0896 | 0.1838 | 0.0003 | 1.77 |
| 23 | 2.84 | 0.0214 | 0.0773 | 0.1589 | 0.0003 | 2.05 |
| 24 | 2.88 | 0.0235 | 0.0859 | 0.1771 | 0.0004 | 1.84 |
| 25 | 2.94 | 0.0410 | 0.1505 | 0.3101 | 0.0002 | 1.06 |
| 26 | 2.99 | 0.0480 | 0.1710 | 0.3507 | 0.0002 | 0.929 |
| 27 | 3.09 | 0.0295 | 0.1057 | 0.2166 | 0.0004 | 1.50 |
| 28 | 3.12 | 0.0331 | 0.1156 | 0.2367 | 0.0005 | 1.37 |
| 29 | 3.13 | 0.0507 | 0.1778 | 0.3643 | 0.0003 | 0.894 |
| 30 | 3.21 | 0.0490 | 0.1793 | 0.3695 | 0.0002 | 0.886 |
| 31 | 3.28 | 0.0243 | 0.0838 | 0.1718 | 0.0005 | 1.89 |
| 32 | 3.60 | 0.0265 | 0.0908 | 0.1860 | 0.0007 | 1.74 |
| 33 | 3.65 | 0.0515 | 0.1757 | 0.3588 | 0.0005 | 0.903 |
| 34 | 3.65 | 0.0301 | 0.1052 | 0.2157 | 0.0007 | 1.50 |
| 35 | 3.71 | 0.0372 | 0.1229 | 0.2501 | 0.0004 | 1.29 |
| 36 | 3.82 | 0.0569 | 0.1842 | 0.3744 | 0.0008 | 0.861 |
| 37 | 4.12 | 0.0621 | 0.2127 | 0.4347 | 0.0002 | 0.748 |
| 38 | 4.20 | 0.0659 | 0.2266 | 0.4658 | 0.0005 | 0.701 |
| 39 | 4.25 | 0.0594 | 0.1964 | 0.3995 | 0.0002 | 0.810 |
| 40 | 4.32 | 0.0431 | 0.1431 | 0.2921 | 0.0006 | 1.11 |
| 41 | 4.48 | 0.0706 | 0.2330 | 0.4744 | 0.0011 | 0.680 |
| 42 | 4.49 | 0.0252 | 0.0833 | 0.1698 | 0.0016 | 1.87 |
| 43 | 4.66 | 0.0580 | 0.1928 | 0.3945 | 0.0007 | 0.823 |
| 44 | 4.69 | 0.0746 | 0.2518 | 0.5139 | 0.0005 | 0.631 |
| 45 | 4.91 | 0.0639 | 0.2050 | 0.4185 | 0.0011 | 0.772 |
| 46 | 5.02 | 0.0763 | 0.2590 | 0.5309 | 0.0011 | 0.612 |
| 47 | 5.05 | 0.0597 | 0.1947 | 0.3993 | 0.0007 | 0.814 |
| 48 | 5.25 | 0.0821 | 0.2659 | 0.5450 | 0.0016 | 0.595 |
| 49 | 5.28 | 0.0631 | 0.2051 | 0.4197 | 0.0017 | 0.770 |
| 50 | 5.32 | 0.0819 | 0.2637 | 0.5384 | 0.0090 | 0.584 |
| 51 | 5.36 | 0.0662 | 0.2079 | 0.4240 | 0.0011 | 0.761 |
| 52 | 5.44 | 0.0947 | 0.3025 | 0.6145 | 0.0020 | 0.523 |
| 53 | 5.57 | 0.0741 | 0.2416 | 0.4948 | 0.0019 | 0.653 |
| 54 | 5.95 | 0.0986 | 0.3311 | 0.6910 | 0.0016 | 0.478 |
| 55 | 5.95 | 0.0945 | 0.2917 | 0.5901 | 0.0004 | 0.545 |
| 56 | 6.14 | 0.1155 | 0.3616 | 0.7333 | 0.0008 | 0.439 |
| 57 | 6.20 | 0.0964 | 0.3093 | 0.6317 | 0.0001 | 0.514 |
| 58 | 6.42 | 0.1022 | 0.3219 | 0.6544 | 0.0004 | 0.494 |
| 59 | 6.50 | 0.1227 | 0.3926 | 0.8004 | 0.0003 | 0.405 |
| 60 | 6.70 | 0.1133 | 0.3674 | 0.7496 | 0.0001 | 0.433 |
| 61 | 6.88 | 0.0929 | 0.2954 | 0.6044 | 0.0002 | 0.538 |
| 62 | 7.11 | 0.1042 | 0.3265 | 0.6673 | 0.0005 | 0.487 |
| 63 | 7.30 | 0.0988 | 0.3059 | 0.6256 | 0.0003 | 0.520 |
| 64 | 7.38 | 0.1111 | 0.3458 | 0.7130 | 0.0005 | 0.460 |
| 65 | 7.79 | 0.1157 | 0.3602 | 0.7423 | 0.0005 | 0.441 |
| 66 | 7.81 | 0.1095 | 0.3329 | 0.6785 | 0.0005 | 0.477 |
| 67 | 8.02 | 0.1016 | 0.3093 | 0.6294 | 0.0006 | 0.514 |
| 68 | 8.09 | 0.1045 | 0.3141 | 0.6377 | 0.0005 | 0.506 |
| 69 | 8.22 | 0.1151 | 0.3495 | 0.7112 | 0.0006 | 0.455 |
| 70 | 8.38 | 0.1050 | 0.3089 | 0.6261 | 0.0011 | 0.513 |
| 71 | 8.43 | 0.1073 | 0.3111 | 0.6267 | 0.0010 | 0.510 |
| 72 | 8.57 | 0.1353 | 0.3852 | 0.7785 | 0.0006 | 0.413 |
| 73 | 8.81 | 0.1134 | 0.3321 | 0.6721 | 0.0002 | 0.479 |
| 74 | 8.93 | 0.0865 | 0.2561 | 0.5213 | 0.0008 | 0.620 |
| 75 | 9.20 | 0.0814 | 0.2508 | 0.5143 | 0.0010 | 0.632 |
| 76 | 9.43 | 0.0966 | 0.2862 | 0.5883 | 0.0004 | 0.555 |
| 77 | 9.57 | 0.0957 | 0.2740 | 0.5565 | 0.0004 | 0.580 |
| 78 | 9.73 | 0.1232 | 0.3376 | 0.6786 | 0.0013 | 0.470 |
| 79 | 9.85 | 0.1044 | 0.2896 | 0.5846 | 0.0018 | 0.546 |
| 80 | 9.99 | 0.0966 | 0.2959 | 0.6131 | 0.0008 | 0.536 |
| 81 | 10.10 | 0.1165 | 0.3196 | 0.6457 | 0.0008 | 0.497 |
| 82 | 10.14 | 0.0975 | 0.2738 | 0.5565 | 0.0008 | 0.580 |
| 83 | 10.37 | 0.1220 | 0.3372 | 0.6850 | 0.0006 | 0.471 |
| 84 | 10.54 | 0.0849 | 0.2425 | 0.4965 | 0.0011 | 0.653 |
| 85 | 10.63 | 0.0813 | 0.2297 | 0.4681 | 0.0008 | 0.690 |
| 86 | 10.81 | 0.0966 | 0.2583 | 0.5216 | 0.0002 | 0.616 |
| 87 | 10.87 | 0.0714 | 0.1876 | 0.3766 | 0.0007 | 0.845 |
| 88 | 11.25 | 0.0648 | 0.1685 | 0.3401 | 0.0026 | 0.930 |
| 89 | 11.32 | 0.0566 | 0.1545 | 0.3149 | 0.0021 | 1.02 |
| 90 | 11.61 | 0.0916 | 0.2253 | 0.4480 | 0.0016 | 0.701 |
| 91 | 11.67 | 0.1092 | 0.2905 | 0.5870 | 0.0024 | 0.543 |
| 92 | 11.78 | 0.1033 | 0.2547 | 0.5071 | 0.0015 | 0.621 |
| 93 | 11.99 | 0.0821 | 0.2089 | 0.4202 | 0.0017 | 0.756 |
| 94 | 12.16 | 0.0724 | 0.1852 | 0.3747 | 0.0019 | 0.851 |
| 95 | 12.29 | 0.0946 | 0.2252 | 0.4467 | 0.0045 | 0.693 |
| 96 | 12.54 | 0.0887 | 0.2341 | 0.4718 | 0.0025 | 0.673 |
| 97 | 12.63 | 0.0774 | 0.1899 | 0.3791 | 0.0015 | 0.831 |
| 98 | 12.68 | 0.0977 | 0.2351 | 0.4652 | 0.0020 | 0.671 |
| 99 | 13.05 | 0.1035 | 0.2409 | 0.4759 | 0.0006 | 0.659 |
| 100 | 13.26 | 0.1041 | 0.2444 | 0.4838 | 0.0002 | 0.651 |
| 101 | 13.30 | 0.1242 | 0.2983 | 0.5934 | 0.0025 | 0.529 |
| 102 | 13.40 | 0.1182 | 0.3059 | 0.6189 | 0.0037 | 0.514 |
| 103 | 14.15 | 0.1196 | 0.2872 | 0.5698 | 0.0014 | 0.551 |
| 104 | 14.33 | 0.1157 | 0.2843 | 0.5679 | 0.0006 | 0.559 |
| 105 | 15.73 | 0.1658 | 0.4339 | 0.8790 | 0.0000 | 0.367 |
| 106 | 15.88 | 0.2553 | 0.6769 | 1.3737 | 0.0088 | 0.232 |
| 107 | 16.06 | 0.1560 | 0.4101 | 0.8363 | 0.0077 | 0.381 |
| 108 | 16.30 | 0.2519 | 0.6743 | 1.3679 | 0.0053 | 0.234 |
| 109 | 18.38 | 0.3069 | 0.7101 | 1.3832 | 0.0000 | 0.224 |
| 110 | 19.17 | 0.3016 | 0.6517 | 1.2488 | 0.0057 | 0.242 |
| 111 | 19.17 | 0.1708 | 0.3681 | 0.7228 | 0.0157 | 0.415 |
| 112 | 19.42 | 0.1355 | 0.3207 | 0.6431 | 0.0061 | 0.487 |
| 113 | 19.99 | 0.1496 | 0.3353 | 0.6593 | 0.0005 | 0.474 |
| 114 | 21.44 | 0.4731 | 0.8964 | 1.6616 | 0.0036 | 0.177 |
| 115 | 21.55 | 0.2206 | 0.4013 | 0.7395 | 0.0050 | 0.392 |
| 116 | 21.61 | 0.1534 | 0.3150 | 0.5961 | 0.0145 | 0.483 |
| 117 | 21.77 | 0.1387 | 0.3271 | 0.6390 | 0.0029 | 0.482 |
| 118 | 21.90 | 0.2943 | 0.5854 | 1.0994 | 0.0124 | 0.266 |
| 119 | 22.35 | 0.2123 | 0.3947 | 0.7279 | 0.0159 | 0.388 |
| 120 | 22.51 | 0.1645 | 0.2930 | 0.5357 | 0.0054 | 0.533 |
| 121 | 22.68 | 0.1275 | 0.2338 | 0.4298 | 0.0076 | 0.659 |
| 122 | 22.86 | 0.1590 | 0.2737 | 0.4959 | 0.0130 | 0.555 |
| 123 | 23.04 | 0.1602 | 0.2635 | 0.4704 | 0.0218 | 0.558 |
| 124 | 23.29 | 0.2623 | 0.4996 | 0.9227 | 0.0012 | 0.318 |
| 125 | 23.31 | 0.1300 | 0.2641 | 0.4961 | 0.0030 | 0.596 |
| 126 | 23.40 | 0.1496 | 0.3023 | 0.5668 | 0.0086 | 0.512 |
| 127 | 25.75 | 0.1700 | 0.2893 | 0.5138 | 0.0000 | 0.550 |
| 128 | 25.91 | 0.1445 | 0.2571 | 0.4612 | 0.0067 | 0.603 |
| 129 | 26.81 | 0.2842 | 0.4358 | 0.7476 | 0.0066 | 0.360 |
| 130 | 26.89 | 0.2202 | 0.3483 | 0.6026 | 0.0023 | 0.454 |
| 131 | 26.96 | 0.1222 | 0.1907 | 0.3286 | 0.0170 | 0.766 |
| 132 | 26.96 | 0.0888 | 0.1431 | 0.2490 | 0.0077 | 1.06 |

Over the whole mesh at 300 K, with the branches numbered by frequency and the means weighted by heat capacity:

| Branch | Mean THz | Heat capacity (kJ/(m³ K)) | Mean speed (km/s) | Mean width (THz) | Particle conductivity (mW/(m K)) |
| --- | --- | --- | --- | --- | --- |
| 1 | 1.00 | 20.4 | 1.924 | 0.0549 | 480.6 |
| 2 | 1.23 | 20.4 | 1.789 | 0.0554 | 173.4 |
| 3 | 1.39 | 20.4 | 1.467 | 0.0628 | 103.4 |
| 4 | 1.53 | 20.6 | 1.166 | 0.0651 | 38.2 |
| 5 | 1.63 | 20.6 | 1.178 | 0.0675 | 55.7 |
| 6 | 1.73 | 20.5 | 0.886 | 0.0795 | 14.7 |
| 7 | 1.81 | 20.5 | 0.735 | 0.0765 | 9.8 |
| 8 | 1.88 | 20.5 | 0.853 | 0.0682 | 14.2 |
| 9 | 1.96 | 20.5 | 0.834 | 0.0665 | 15.8 |
| 10 | 2.03 | 20.5 | 0.666 | 0.0689 | 9.1 |
| 11 | 2.10 | 20.5 | 0.601 | 0.0669 | 7.5 |
| 12 | 2.16 | 20.5 | 0.632 | 0.0690 | 7.3 |
| 13 | 2.23 | 20.5 | 0.638 | 0.0687 | 8.0 |
| 14 | 2.31 | 20.4 | 0.707 | 0.0723 | 9.7 |
| 15 | 2.37 | 20.4 | 0.627 | 0.0772 | 7.1 |
| 16 | 2.43 | 20.4 | 0.580 | 0.0787 | 6.2 |
| 17 | 2.49 | 20.4 | 0.613 | 0.0742 | 7.2 |
| 18 | 2.55 | 20.4 | 0.626 | 0.0811 | 6.2 |
| 19 | 2.59 | 20.4 | 0.616 | 0.0831 | 6.5 |
| 20 | 2.66 | 20.4 | 0.536 | 0.0893 | 4.3 |
| 21 | 2.72 | 20.4 | 0.474 | 0.0802 | 3.5 |
| 22 | 2.79 | 20.3 | 0.563 | 0.0901 | 4.7 |
| 23 | 2.87 | 20.3 | 0.413 | 0.0911 | 2.6 |
| 24 | 2.95 | 20.3 | 0.333 | 0.1021 | 1.5 |
| 25 | 3.01 | 20.3 | 0.376 | 0.1040 | 2.1 |
| 26 | 3.10 | 20.3 | 0.354 | 0.1272 | 1.6 |
| 27 | 3.15 | 20.2 | 0.338 | 0.1185 | 1.3 |
| 28 | 3.23 | 20.2 | 0.383 | 0.1264 | 1.7 |
| 29 | 3.30 | 20.2 | 0.365 | 0.1290 | 1.6 |
| 30 | 3.37 | 20.2 | 0.409 | 0.1463 | 1.5 |
| 31 | 3.43 | 20.2 | 0.419 | 0.1269 | 2.0 |
| 32 | 3.51 | 20.1 | 0.334 | 0.1325 | 1.2 |
| 33 | 3.57 | 20.1 | 0.373 | 0.1396 | 1.7 |
| 34 | 3.63 | 20.1 | 0.321 | 0.1436 | 0.9 |
| 35 | 3.71 | 20.1 | 0.326 | 0.1514 | 1.0 |
| 36 | 3.81 | 20.1 | 0.445 | 0.1526 | 1.7 |
| 37 | 3.93 | 20.0 | 0.534 | 0.2125 | 2.2 |
| 38 | 4.02 | 20.0 | 0.613 | 0.1792 | 2.7 |
| 39 | 4.12 | 19.9 | 0.567 | 0.1855 | 2.7 |
| 40 | 4.21 | 19.9 | 0.549 | 0.1904 | 2.1 |
| 41 | 4.32 | 19.9 | 0.501 | 0.1904 | 1.9 |
| 42 | 4.42 | 19.8 | 0.380 | 0.2067 | 1.0 |
| 43 | 4.55 | 19.8 | 0.376 | 0.2110 | 0.9 |
| 44 | 4.61 | 19.8 | 0.339 | 0.2246 | 0.7 |
| 45 | 4.73 | 19.7 | 0.398 | 0.2223 | 0.9 |
| 46 | 4.83 | 19.7 | 0.458 | 0.2096 | 1.3 |
| 47 | 4.97 | 19.6 | 0.353 | 0.2289 | 0.8 |
| 48 | 5.12 | 19.6 | 0.258 | 0.2490 | 0.4 |
| 49 | 5.19 | 19.5 | 0.333 | 0.2560 | 0.6 |
| 50 | 5.31 | 19.5 | 0.320 | 0.2424 | 0.5 |
| 51 | 5.39 | 19.4 | 0.289 | 0.2428 | 0.5 |
| 52 | 5.53 | 19.4 | 0.359 | 0.2749 | 0.6 |
| 53 | 5.64 | 19.3 | 0.343 | 0.2670 | 0.5 |
| 54 | 5.79 | 19.3 | 0.477 | 0.2821 | 1.0 |
| 55 | 5.92 | 19.2 | 0.567 | 0.2884 | 1.3 |
| 56 | 6.13 | 19.1 | 0.561 | 0.3114 | 1.2 |
| 57 | 6.28 | 19.0 | 0.336 | 0.3232 | 0.5 |
| 58 | 6.45 | 18.9 | 0.640 | 0.3356 | 1.6 |
| 59 | 6.66 | 18.8 | 0.412 | 0.3313 | 0.6 |
| 60 | 6.81 | 18.8 | 0.656 | 0.3156 | 1.7 |
| 61 | 7.02 | 18.6 | 0.659 | 0.2919 | 1.7 |
| 62 | 7.17 | 18.6 | 0.405 | 0.2872 | 0.7 |
| 63 | 7.38 | 18.4 | 0.539 | 0.3022 | 1.2 |
| 64 | 7.54 | 18.3 | 0.522 | 0.2937 | 1.2 |
| 65 | 7.72 | 18.2 | 0.577 | 0.3347 | 1.5 |
| 66 | 7.87 | 18.2 | 0.823 | 0.3113 | 2.4 |
| 67 | 8.02 | 18.1 | 0.733 | 0.3404 | 1.8 |
| 68 | 8.14 | 18.0 | 0.780 | 0.3338 | 2.3 |
| 69 | 8.28 | 17.9 | 0.613 | 0.3266 | 1.3 |
| 70 | 8.42 | 17.8 | 0.631 | 0.3199 | 1.4 |
| 71 | 8.51 | 17.8 | 0.620 | 0.3170 | 1.6 |
| 72 | 8.67 | 17.7 | 0.880 | 0.3009 | 3.2 |
| 73 | 8.98 | 17.5 | 0.343 | 0.2812 | 0.5 |
| 74 | 9.09 | 17.4 | 0.651 | 0.2851 | 1.7 |
| 75 | 9.20 | 17.3 | 0.579 | 0.2800 | 1.6 |
| 76 | 9.34 | 17.2 | 0.568 | 0.2751 | 1.4 |
| 77 | 9.59 | 17.1 | 0.611 | 0.2956 | 1.4 |
| 78 | 9.74 | 17.0 | 0.494 | 0.3088 | 0.9 |
| 79 | 9.87 | 16.9 | 0.509 | 0.2965 | 1.0 |
| 80 | 10.03 | 16.8 | 0.439 | 0.3067 | 0.7 |
| 81 | 10.19 | 16.7 | 0.390 | 0.2760 | 0.7 |
| 82 | 10.32 | 16.6 | 0.445 | 0.2738 | 0.8 |
| 83 | 10.52 | 16.4 | 0.430 | 0.2880 | 0.7 |
| 84 | 10.65 | 16.3 | 0.446 | 0.2797 | 0.8 |
| 85 | 10.91 | 16.1 | 0.589 | 0.2413 | 1.6 |
| 86 | 11.01 | 16.1 | 0.569 | 0.2254 | 1.5 |
| 87 | 11.23 | 15.9 | 0.460 | 0.2030 | 1.1 |
| 88 | 11.37 | 15.8 | 0.509 | 0.2071 | 1.3 |
| 89 | 11.62 | 15.6 | 0.495 | 0.2342 | 1.1 |
| 90 | 11.71 | 15.6 | 0.452 | 0.2389 | 1.1 |
| 91 | 11.87 | 15.4 | 0.356 | 0.2215 | 0.6 |
| 92 | 11.95 | 15.4 | 0.375 | 0.2260 | 0.7 |
| 93 | 12.14 | 15.2 | 0.555 | 0.2156 | 1.8 |
| 94 | 12.26 | 15.2 | 0.419 | 0.2267 | 0.8 |
| 95 | 12.35 | 15.1 | 0.373 | 0.2181 | 0.7 |
| 96 | 12.48 | 15.0 | 0.451 | 0.2258 | 0.9 |
| 97 | 12.58 | 14.9 | 0.189 | 0.2136 | 0.2 |
| 98 | 12.68 | 14.8 | 0.265 | 0.2217 | 0.3 |
| 99 | 12.82 | 14.7 | 0.489 | 0.2517 | 0.9 |
| 100 | 13.00 | 14.6 | 0.553 | 0.2555 | 1.1 |
| 101 | 13.31 | 14.4 | 0.552 | 0.2772 | 1.1 |
| 102 | 13.40 | 14.3 | 0.581 | 0.2633 | 1.3 |
| 103 | 13.95 | 13.9 | 0.452 | 0.2548 | 0.8 |
| 104 | 14.14 | 13.7 | 0.392 | 0.2816 | 0.5 |
| 105 | 15.88 | 12.4 | 0.348 | 0.5288 | 0.2 |
| 106 | 16.10 | 12.2 | 0.486 | 0.5857 | 0.3 |
| 107 | 16.31 | 12.1 | 0.393 | 0.5926 | 0.2 |
| 108 | 16.76 | 11.7 | 0.663 | 0.6498 | 0.8 |
| 109 | 18.86 | 10.2 | 1.181 | 0.6269 | 1.7 |
| 110 | 19.17 | 10.0 | 0.657 | 0.5716 | 0.5 |
| 111 | 19.44 | 9.8 | 0.561 | 0.4259 | 0.5 |
| 112 | 19.62 | 9.6 | 0.587 | 0.3739 | 0.6 |
| 113 | 20.44 | 9.1 | 1.630 | 0.6684 | 2.9 |
| 114 | 20.79 | 8.8 | 1.842 | 0.5963 | 3.4 |
| 115 | 21.49 | 8.4 | 0.973 | 0.6338 | 0.8 |
| 116 | 21.67 | 8.3 | 0.532 | 0.4246 | 0.5 |
| 117 | 21.86 | 8.1 | 0.730 | 0.4039 | 0.9 |
| 118 | 22.04 | 8.0 | 0.961 | 0.5068 | 1.1 |
| 119 | 22.36 | 7.8 | 0.920 | 0.3061 | 1.6 |
| 120 | 22.55 | 7.7 | 0.867 | 0.3377 | 1.2 |
| 121 | 22.94 | 7.5 | 0.509 | 0.2438 | 0.5 |
| 122 | 23.12 | 7.4 | 0.678 | 0.2659 | 2.5 |
| 123 | 23.43 | 7.2 | 0.495 | 0.3013 | 0.4 |
| 124 | 23.51 | 7.1 | 0.416 | 0.3103 | 0.3 |
| 125 | 23.84 | 6.9 | 0.964 | 0.3584 | 1.4 |
| 126 | 24.22 | 6.7 | 1.673 | 0.3473 | 7.7 |
| 127 | 26.01 | 5.8 | 0.681 | 0.2714 | 0.7 |
| 128 | 26.10 | 5.7 | 0.625 | 0.2776 | 0.5 |
| 129 | 26.59 | 5.5 | 0.656 | 0.2676 | 0.6 |
| 130 | 26.66 | 5.4 | 0.606 | 0.2397 | 0.6 |
| 131 | 27.02 | 5.3 | 0.450 | 0.2766 | 0.2 |
| 132 | 27.09 | 5.2 | 0.390 | 0.2759 | 0.2 |

The heat capacity comes to 2.15 MJ/(m³ K), and the last column to 1.13 W/(m K). The mean mode moves at 0.58 km/s and has a width of 0.23 THz, against a mean spacing between branches of 27.26/132 = 0.21 THz. Weighted by the particle conductivity, the median speed is 3.02 km/s, the median lifetime 7.2 ps and the median mean free path 23 nm.

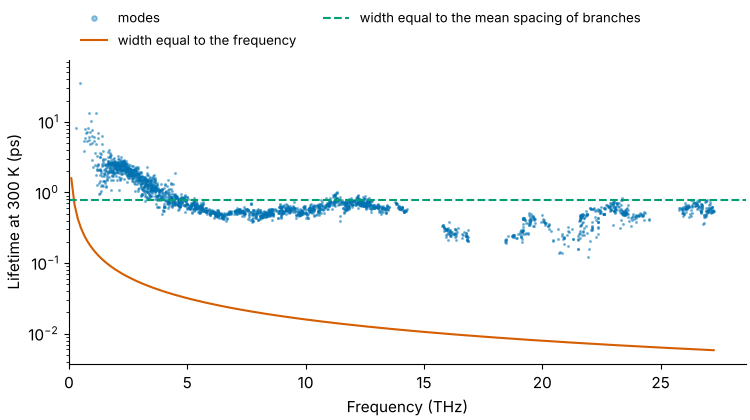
The lifetimes at 300 K of 2,500 modes of S3, picked at random from the mesh's distinct wave vectors. Modes below the dashed line overlap their neighbours, as do some above it where branches crowd. Below the solid line a mode would hardly oscillate, and none of those drawn lies there.

#### The conductivity

Conductivities are in W/(m K). x, y and z are the Cartesian axes in which the conventional cell's unit vectors are a = (0.591, 0.806, 0.000), b = (−0.806, 0.591, 0.000), c = (−0.172, −0.235, 0.957).

| T (K) | xx | yy | zz | yz | xz | xy | Mean as particles | Mean between branches | Mean in total | Width ÷ frequency, capped at 100%, mean by heat capacity |
| --- | --- | --- | --- | --- | --- | --- | --- | --- | --- | --- |
| 50 | 6.013 | 5.652 | 15.659 | −1.049 | −0.768 | −0.574 | 9.047 | 0.061 | 9.108 | 0.5% |
| 100 | 2.774 | 2.583 | 5.879 | −0.375 | −0.275 | −0.304 | 3.554 | 0.192 | 3.745 | 1.2% |
| 150 | 2.034 | 1.882 | 3.762 | −0.232 | −0.170 | −0.242 | 2.259 | 0.300 | 2.559 | 1.8% |
| 200 | 1.730 | 1.594 | 2.858 | −0.171 | −0.125 | −0.215 | 1.678 | 0.382 | 2.061 | 2.4% |
| 300 | 1.469 | 1.352 | 2.048 | −0.114 | −0.084 | −0.186 | 1.128 | 0.495 | 1.623 | 3.5% |
| 400 | 1.349 | 1.243 | 1.676 | −0.088 | −0.064 | −0.168 | 0.857 | 0.566 | 1.422 | 4.5% |
| 500 | 1.275 | 1.177 | 1.463 | −0.072 | −0.053 | −0.155 | 0.692 | 0.613 | 1.305 | 5.6% |
| 600 | 1.224 | 1.133 | 1.326 | −0.062 | −0.045 | −0.145 | 0.580 | 0.648 | 1.227 | 6.7% |
| 750 | 1.170 | 1.086 | 1.196 | −0.052 | −0.038 | −0.133 | 0.467 | 0.684 | 1.151 | 8.3% |
| 900 | 1.131 | 1.054 | 1.114 | −0.045 | −0.033 | −0.123 | 0.390 | 0.709 | 1.100 | 9.9% |

At 300 K the principal values are 1.19, 1.61 and 2.07, and the terms between branches give 30% of the mean. From 300 to 600 K the mean goes as T to the power −0.40, where particles with a classical heat capacity would give −1. The value at 50 K hangs on few modes, and is the least sure.

With the heat capacity C, the mean conductivity gives the diffusivity κ/C, which sets how fast a change of temperature spreads, and the effusivity √(κC), which sets how much heat a surface takes up.

| T (K) | κ (W/(m K)) | C (MJ/(m³ K)) | Diffusivity (mm²/s) | Effusivity (W √s/(m² K)) |
| --- | --- | --- | --- | --- |
| 100 | 3.75 | 1.13 | 3.30 | 2060 |
| 300 | 1.62 | 2.15 | 0.754 | 1870 |
| 600 | 1.23 | 2.54 | 0.484 | 1760 |

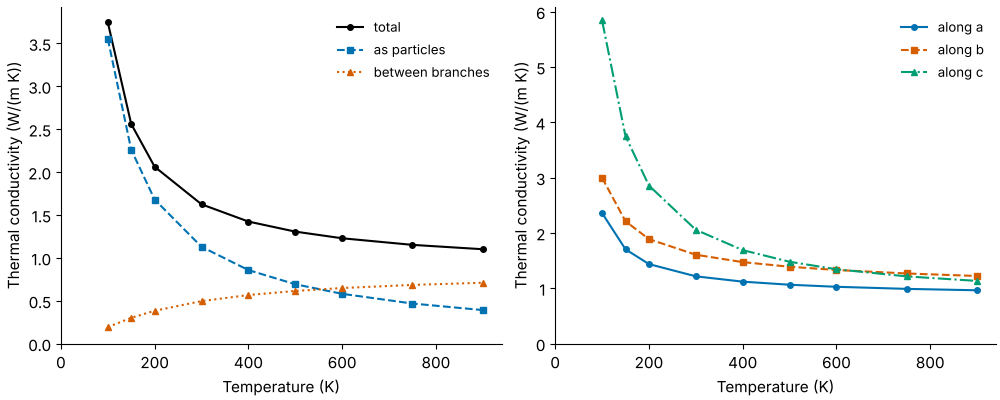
The lattice's thermal conductivity of S3, from the first run (on a mesh, with Lorentzian lines), as the mean over directions with its two parts (left), and in total along the conventional cell's axes (right).

#### Which phonons carry it

| Frequency (THz) | Particle conductivity at 300 K (mW/(m K)) |
| --- | --- |
| 0.00 to 1.36 | 754.0 |
| 1.36 to 2.72 | 232.3 |
| 2.72 to 4.09 | 34.5 |
| 4.09 to 5.45 | 13.6 |
| 5.45 to 6.81 | 8.3 |
| 6.81 to 8.17 | 11.9 |
| 8.17 to 9.54 | 14.5 |
| 9.54 to 10.90 | 7.9 |
| 10.90 to 12.26 | 10.3 |
| 12.26 to 13.62 | 6.7 |
| 13.62 to 14.99 | 1.3 |
| 14.99 to 16.35 | 0.7 |
| 16.35 to 17.71 | 0.8 |
| 17.71 to 19.07 | 1.6 |
| 19.07 to 20.43 | 3.5 |
| 20.43 to 21.80 | 5.9 |
| 21.80 to 23.16 | 7.5 |
| 23.16 to 24.52 | 9.7 |
| 24.52 to 25.88 | 0.6 |
| 25.88 to 27.25 | 2.6 |

| Mean free path up to (nm) | Share of the particle conductivity |
| --- | --- |
| 0.24 | 0.8% |
| 0.48 | 4.9% |
| 0.96 | 11.1% |
| 1.9 | 17.0% |
| 3.9 | 26.8% |
| 7.7 | 33.5% |
| 15 | 44.3% |
| 31 | 53.6% |
| 62 | 67.8% |
| 124 | 69.3% |

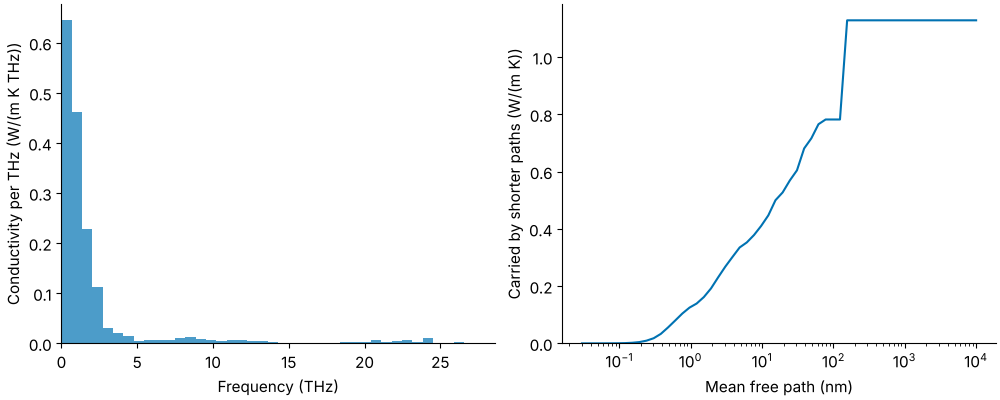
Which phonons of S3 carry the particle part of the conductivity at 300 K, by frequency (left) and accumulated over mean free path (right). Half of it comes from under 0.9 THz, and half from paths shorter than 23 nm.

Walls a distance L apart add a rate of about v/L to each mode. This is the mean conductivity with them, taking the terms between branches as unchanged, beside that of an isotopically pure crystal.

| T (K) | Large crystal | L = 10 nm | L = 30 nm | L = 100 nm | L = 1,000 nm | No isotopes |
| --- | --- | --- | --- | --- | --- | --- |
| 100 | 3.75 | 0.930 | 1.41 | 2.04 | 3.24 | 3.75 |
| 300 | 1.62 | 0.956 | 1.13 | 1.33 | 1.57 | 1.62 |
| 600 | 1.23 | 0.953 | 1.04 | 1.13 | 1.21 | 1.23 |

#### Convergence

At 300 K, as means over directions in W/(m K):

| Run | Wave vectors | Range of the constants (Å) | As particles | Between branches | Total |
| --- | --- | --- | --- | --- | --- |
| Main | 90 | 5.30 | 1.128 | 0.495 | 1.623 |
| Coarser mesh | 48 | 5.30 | 0.642 | 0.507 | 1.149 |
| Coarser mesh and shorter range | 48 | 4.35 | 0.588 | 0.510 | 1.098 |

The runs' differences give an error bar on the mean at 300 K. Where the finer mesh gives more, what a mesh misses is taken to go as its spacing.

| Source | Arithmetic | Change (W/(m K)) |
| --- | --- | --- |
| Mesh, carried on to an endless one | (1.623 − 1.149)/(∛(90/48) − 1) | 2.033 |
| Range of the constants | 1.098 − 1.149 | −0.051 |

The root of the sum of their squares is 2.034 W/(m K).

A finite mesh misses the longest sound waves, and relaxation times treat collisions that keep the crystal momentum as if they resisted the flow. Both tend to make the value too low, and leaving out four-phonon scattering and defects makes it too high.

### The polymorph's values

At 300 K the mean is 1.6 ± 2.0 W/(m K). That bar is the mean's alone, and covers the mesh and the range of the third-order constants, but those constants weren't tested against DFT for S3. It doesn't cover the harmonic supercell's size, four-phonon scattering, the shift of frequencies with temperature or defects, which may matter more.

At 300 K S3 conducts 1.22, 1.61 and 2.06 W/(m K) along its conventional axes a, b and c. Half of its particle part comes from mean free paths under 23 nm, and grains of 30 nm would bring the mean down to 1.13 W/(m K).

In S3 a coarser mesh changes the value at 300 K by −29%, so it isn't converged to better than that. In S3 a single mode and its images carry 31% of the particle part, which a finer mesh may change. With the force constants interpolated between the supercell's own wave vectors, S3 has imaginary modes down to 0.60i THz, which are left out of any sum that meets them. At q = (−1/6, 0, 1/6) in the conventional cell's reciprocal axes, interpolation gives 0.60i THz, and a supercell that holds that wave vector gives 0.41 THz. So that mode is an artefact of the interpolation. False softness tends to overstate the atoms' thermal motion, and makes other values that hang on the lowest modes less sure. For Ba in S3 44% of the rms force isn't harmonic at 600 K, so that element's motion is rough from there. No separate long-range electric term is added to the phonons, so the splitting of longitudinal from transverse optical modes is missing at Γ and rough near it. The values are for a perfect crystal, and assume that the phase survives at each temperature.



## Inelastic neutron scattering of polymorph S3

The phonons here are calculated in the learned interatomic potential that was used for the structure search.

A neutron that creates a phonon loses that phonon's energy, so the scattering at each momentum transfer Q maps the spectrum. For one mode of angular frequency ω and eigenvector e, the strength is |Σ b·exp(−Q·U·Q/2)·(Q·e)/√m|²·(n + 1)·ħ/(2ω). Σ runs over the primitive cell's N atoms, b is the natural element's coherent scattering length in pymatgen's table, U the atom's mean square displacement, m its mass and n the mode's occupation. The dynamical matrix is taken at Q with the atoms' positions in its phases, so e already holds the phase factor through which the atoms interfere. S(Q, E) is the sum of the strengths in an energy bin, averaged over the directions of Q, and divided by N and by the bin's width. Modes under 0.1 THz are left out.

### Polymorph S3

The phonons are the learned potential's, from a supercell of 3124 atoms. In each of 40 shells of Q, 0.25 1/Å thick, 100 vectors were drawn at random. The table gives S(Q, E) in thousandths of fm² per meV and atom, averaged over ranges of Q in 1/Å. Empty rows are skipped. Below the optical modes the scattering comes from few of the vectors, and is the least sure. Warming fills the low modes, but its thermal factor also weakens every one-phonon line, so the warm spectrum can lie under the cold one at high energies.

| Energy (meV) | 20 K, Q 0 to 2 | 20 K, Q 2 to 4 | 20 K, Q 4 to 6 | 20 K, Q 6 to 8 | 20 K, Q 8 to 10 | 300 K, Q 2 to 10 |
| --- | --- | --- | --- | --- | --- | --- |
| 0.0 to 2.6 | 0.2 | 2.4 | 11.5 | 21.6 | 37.7 | 121.8 |
| 2.6 to 5.2 | 0.6 | 11.0 | 34.7 | 51.6 | 73.8 | 181.0 |
| 5.2 to 7.8 | 1.7 | 24.9 | 64.0 | 115.6 | 161.6 | 262.8 |
| 7.8 to 10.4 | 1.7 | 24.8 | 65.5 | 118.6 | 166.4 | 208.9 |
| 10.4 to 13.0 | 1.7 | 19.7 | 51.3 | 94.7 | 130.8 | 132.7 |
| 13.0 to 15.6 | 1.9 | 19.1 | 50.0 | 94.0 | 129.2 | 112.5 |
| 15.6 to 18.2 | 1.3 | 16.2 | 40.2 | 72.2 | 102.8 | 77.9 |
| 18.2 to 20.8 | 1.3 | 14.8 | 38.6 | 64.3 | 96.0 | 66.5 |
| 20.8 to 23.4 | 1.4 | 15.2 | 39.7 | 67.2 | 100.8 | 64.2 |
| 23.4 to 26.1 | 0.8 | 12.0 | 32.6 | 57.4 | 88.3 | 49.9 |
| 26.1 to 28.7 | 0.8 | 11.6 | 30.8 | 52.7 | 79.1 | 43.2 |
| 28.7 to 31.3 | 0.9 | 11.0 | 29.2 | 51.7 | 75.3 | 39.7 |
| 31.3 to 33.9 | 1.3 | 13.1 | 34.9 | 59.0 | 87.6 | 44.7 |
| 33.9 to 36.5 | 1.3 | 10.7 | 29.0 | 50.1 | 73.0 | 35.9 |
| 36.5 to 39.1 | 1.4 | 10.7 | 28.6 | 49.2 | 70.2 | 33.4 |
| 39.1 to 41.7 | 1.4 | 9.9 | 26.1 | 46.1 | 65.8 | 30.3 |
| 41.7 to 44.3 | 1.6 | 10.0 | 26.3 | 43.3 | 65.3 | 29.1 |
| 44.3 to 46.9 | 1.4 | 8.3 | 20.6 | 37.6 | 53.1 | 24.0 |
| 46.9 to 49.5 | 1.8 | 9.6 | 22.4 | 40.2 | 60.0 | 25.9 |
| 49.5 to 52.1 | 2.3 | 11.6 | 27.9 | 52.1 | 71.8 | 32.1 |
| 52.1 to 54.7 | 1.8 | 7.1 | 17.0 | 33.2 | 47.1 | 19.8 |
| 54.7 to 57.3 | 1.0 | 3.9 | 9.2 | 17.9 | 26.4 | 10.8 |
| 57.3 to 59.9 | 0.8 | 3.4 | 8.2 | 15.9 | 23.4 | 9.5 |
| 62.5 to 65.1 | 0.0 | 0.0 | 0.1 | 0.1 | 0.1 | 0.1 |
| 65.1 to 67.7 | 0.8 | 4.7 | 12.3 | 21.7 | 35.4 | 13.9 |
| 67.7 to 70.3 | 0.2 | 1.7 | 4.4 | 7.8 | 12.2 | 4.9 |
| 75.6 to 78.2 | 0.1 | 0.7 | 2.1 | 3.5 | 4.8 | 2.1 |
| 78.2 to 80.8 | 0.6 | 3.4 | 9.1 | 15.9 | 25.8 | 10.1 |
| 80.8 to 83.4 | 0.3 | 1.6 | 4.1 | 7.6 | 10.9 | 4.6 |
| 83.4 to 86.0 | 0.2 | 1.2 | 3.6 | 6.2 | 8.9 | 3.7 |
| 86.0 to 88.6 | 0.2 | 1.2 | 3.1 | 5.2 | 8.4 | 3.4 |
| 88.6 to 91.2 | 0.5 | 3.9 | 10.0 | 18.0 | 27.6 | 11.0 |
| 91.2 to 93.8 | 0.3 | 2.4 | 7.2 | 12.4 | 19.0 | 7.6 |
| 93.8 to 96.4 | 0.3 | 2.8 | 7.2 | 12.2 | 19.2 | 7.8 |
| 96.4 to 99.0 | 0.3 | 3.2 | 8.1 | 13.5 | 20.0 | 8.4 |
| 99.0 to 101.6 | 0.2 | 1.3 | 3.0 | 6.0 | 7.9 | 3.3 |
| 101.6 to 104.2 | 0.0 | 0.1 | 0.4 | 0.5 | 0.9 | 0.3 |
| 104.2 to 106.8 | 0.0 | 0.0 | 0.2 | 0.4 | 0.5 | 0.2 |
| 106.8 to 109.4 | 0.6 | 2.4 | 5.8 | 10.9 | 16.1 | 6.5 |
| 109.4 to 112.0 | 1.0 | 3.0 | 7.2 | 14.3 | 21.9 | 8.5 |
| 112.0 to 114.6 | 0.2 | 0.8 | 1.6 | 3.7 | 4.6 | 2.0 |

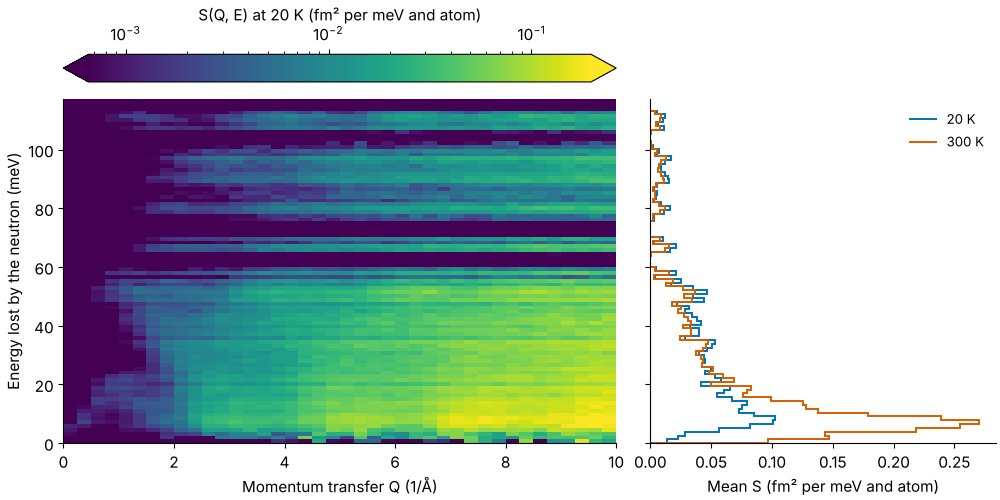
The coherent one-phonon scattering by a powder of S3 at 20 K (left, on a logarithmic scale), and its mean over Q from 2 to 10 1/Å at two temperatures (right). The speckle comes from sampling 100 vectors in each shell of Q.

These are the peaks of the mean spectrum at 20 K. A peak is a bin, 1.30 meV wide, that stands over three combined standard errors above the dip between it and any higher one. The search starts after the first bin that lies wholly above 0.1 THz, and at most the ten highest are listed.

| Energy (meV) | THz | S (fm² per meV and atom) | Standard error of S over ten batches of directions |
| --- | --- | --- | --- |
| 8.5 | 2.05 | 0.1024 | ±0.0016 |
| 13.7 | 3.31 | 0.0794 | ±0.0014 |
| 18.9 | 4.57 | 0.0656 | ±0.0009 |
| 21.5 | 5.20 | 0.0581 | ±0.0005 |
| 25.4 | 6.14 | 0.0503 | ±0.0012 |
| 34.5 | 8.35 | 0.0532 | ±0.0012 |
| 38.4 | 9.29 | 0.0397 | ±0.0006 |
| 41.0 | 9.92 | 0.0417 | ±0.0007 |
| 48.8 | 11.81 | 0.0438 | ±0.0005 |
| 51.5 | 12.44 | 0.0467 | ±0.0009 |

### Limits

As a test, six supercells were drawn from the harmonic phonons' own distribution of displacements, with zero-point motion. This is the rms force that the harmonic constants miss in them, as a share of the whole, at the first of 100, 300 and 600 K where it passes 40%. The test's supercell is smaller than the phonons', and has harmonic constants of its own. A large share need not shift an element's mean frequency much.

| T (K) | All atoms of S3 | O | Sn | Ba | W |
| --- | --- | --- | --- | --- | --- |
| 600 | 35% | 36% | 38% | 44% | 31% |

The bars cover the sampling alone. Incoherent scattering, absorption, scattering by several phonons and the modes' widths are left out, as is which Q and E an instrument can reach. With the force constants interpolated between the supercell's own wave vectors, S3 has imaginary modes down to 0.60i THz, which are left out of any sum that meets them. At q = (−1/6, 0, 1/6) in the conventional cell's reciprocal axes, interpolation gives 0.60i THz, and a supercell that holds that wave vector gives 0.41 THz. So that mode is an artefact of the interpolation. False softness tends to overstate the atoms' thermal motion, and makes other values that hang on the lowest modes less sure. For Ba in S3 44% of the rms force isn't harmonic at 600 K, so that element's motion is rough from there. No separate long-range electric term is added to the phonons, so the splitting of longitudinal from transverse optical modes is missing at Γ and rough near it.

## Powder patterns and thermal motion of polymorph S3

DFT here is VASP in r²SCAN+rVV10.

The phonons here are calculated in the learned interatomic potential that was used for the structure search.

A powder pattern is how a laboratory would recognise the phase. The lines' places follow from the cell by Bragg's law, λ = 2d sin θ, and their strengths from the structure factor F = Σ f·exp(−2π² g·U·g)·exp(2πi g·r), summed over the atoms. Here g is the reciprocal vector of length 1/d, r an atom's place, U its tensor of mean square displacements, and f its scattering strength. For X-rays f starts at the atomic number and falls with sin θ/λ, and for neutrons it's a fixed length, which doesn't grow with the atomic number. Both come from standard tables for neutral, natural atoms. The wavelength is set to λ = 1.5406 Å (copper Kα₁) throughout.

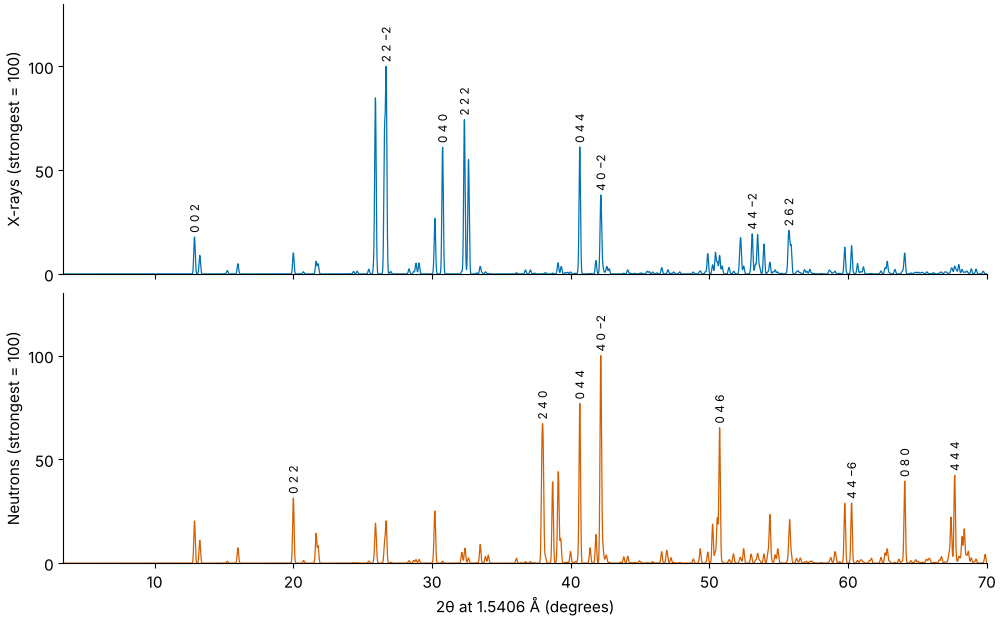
The calculated powder pattern of S3, for X-rays (top) and neutrons (bottom). Lines are given a full width of 0.12°, and some strong peaks are labelled, in the conventional cell of S3, by the reflection that adds the most at their top.

### Polymorph S3

DFT's static cell, in Cm, has a = 8.485, b = 11.580 and c = 14.294 Å, with α = 90.0°, β = 106.9° and γ = 90.0°. The thermal strain comes from the learned potential's phonons in twelve strained cells. To first order it is the elastic compliance times Σ E·γ/V, where E is a mode's energy with its zero-point part, γ its Grüneisen tensor and V the volume. At 300 K that gives 0.97%, 0.31% and 0.34% along a, b and c. The cell then has a = 8.567, b = 11.616 and c = 14.343 Å, with α = 90.0°, β = 106.7° and γ = 90.0°, which is 1.7% larger in volume. The fractional coordinates are left as DFT's.

#### Thermal motion

An atom of mass m has U = Σ E·e·e*/(m·ω²), averaged over the mesh's wave vectors and summed over the branches, where E is a mode's energy with its zero-point part and e the atom's part of its eigenvector. These come from the learned potential's harmonic phonons, on a mesh of 10×10×4. A finite mesh misses a little of the longest waves' motion. At 300 K the distinct sites have the following, in Å², with B = 8π²U for the mean.

| Element and Wyckoff letter | x | y | z | Least U | Middle | Greatest | Mean U | B |
| --- | --- | --- | --- | --- | --- | --- | --- | --- |
| O b | 0.6573 | 0.8719 | 0.9225 | 0.0053 | 0.0101 | 0.0191 | 0.0115 | 0.91 |
| O b | 0.7693 | 0.8755 | 0.5913 | 0.0049 | 0.0138 | 0.0167 | 0.0118 | 0.93 |
| O b | 0.4678 | 0.2333 | 0.5131 | 0.0084 | 0.0111 | 0.0126 | 0.0107 | 0.84 |
| O b | 0.1879 | 0.1458 | 0.9065 | 0.0058 | 0.0087 | 0.0174 | 0.0106 | 0.84 |
| O b | 0.2589 | 0.1464 | 0.6190 | 0.0060 | 0.0126 | 0.0206 | 0.0131 | 1.03 |
| O a | 0.0320 | 0.9997 | 0.6822 | 0.0053 | 0.0106 | 0.0184 | 0.0115 | 0.91 |
| O a | 0.5840 | 0.0001 | 0.6745 | 0.0063 | 0.0117 | 0.0129 | 0.0103 | 0.81 |
| O b | 0.8554 | 0.1187 | 0.7870 | 0.0056 | 0.0099 | 0.0105 | 0.0086 | 0.68 |
| O b | 0.1601 | 0.8702 | 0.4215 | 0.0049 | 0.0096 | 0.0222 | 0.0122 | 0.97 |
| O b | 0.2885 | 0.8719 | 0.0956 | 0.0050 | 0.0111 | 0.0204 | 0.0122 | 0.96 |
| O b | 0.4803 | 0.7317 | 0.0131 | 0.0078 | 0.0103 | 0.0146 | 0.0109 | 0.86 |
| O b | 0.6960 | 0.1447 | 0.4040 | 0.0061 | 0.0096 | 0.0143 | 0.0100 | 0.79 |
| O b | 0.7643 | 0.1444 | 0.1184 | 0.0057 | 0.0123 | 0.0247 | 0.0142 | 1.12 |
| O a | 0.5394 | 0.0000 | 0.1872 | 0.0052 | 0.0114 | 0.0191 | 0.0119 | 0.94 |
| O a | 0.0898 | 0.9998 | 0.1679 | 0.0060 | 0.0129 | 0.0151 | 0.0114 | 0.90 |
| O b | 0.3549 | 0.1182 | 0.2890 | 0.0056 | 0.0095 | 0.0103 | 0.0085 | 0.67 |
| Sn a | 0.2925 | 0.0000 | 0.7084 | 0.0048 | 0.0056 | 0.0088 | 0.0064 | 0.50 |
| Sn a | 0.7929 | 0.9999 | 0.2097 | 0.0047 | 0.0052 | 0.0075 | 0.0058 | 0.46 |
| Ba a | 0.9333 | 0.0000 | 0.9604 | 0.0069 | 0.0081 | 0.0111 | 0.0087 | 0.69 |
| Ba a | 0.4368 | 0.0000 | 0.9815 | 0.0061 | 0.0083 | 0.0093 | 0.0079 | 0.62 |
| Ba b | 0.5744 | 0.7595 | 0.7330 | 0.0080 | 0.0091 | 0.0106 | 0.0092 | 0.73 |
| Ba a | 0.4736 | 0.0000 | 0.4610 | 0.0069 | 0.0079 | 0.0106 | 0.0085 | 0.67 |
| Ba a | 0.9621 | 0.0000 | 0.4841 | 0.0065 | 0.0091 | 0.0094 | 0.0083 | 0.66 |
| Ba b | 0.5655 | 0.2600 | 0.2324 | 0.0074 | 0.0086 | 0.0105 | 0.0088 | 0.70 |
| W a | 0.8114 | 0.0000 | 0.7008 | 0.0041 | 0.0053 | 0.0054 | 0.0049 | 0.39 |
| W b | 0.2513 | 0.7517 | 0.5018 | 0.0039 | 0.0053 | 0.0075 | 0.0056 | 0.44 |
| W a | 0.3162 | 0.9999 | 0.2025 | 0.0043 | 0.0050 | 0.0054 | 0.0049 | 0.39 |
| W b | 0.6865 | 0.7473 | 0.0036 | 0.0041 | 0.0054 | 0.0069 | 0.0054 | 0.43 |

| T (K) | Mean U of O | Mean U of Sn | Mean U of Ba | Mean U of W |
| --- | --- | --- | --- | --- |
| 0 | 0.0037 | 0.0012 | 0.0014 | 0.0008 |
| 100 | 0.0052 | 0.0023 | 0.0031 | 0.0019 |
| 200 | 0.0080 | 0.0042 | 0.0059 | 0.0036 |
| 300 | 0.0112 | 0.0061 | 0.0087 | 0.0053 |
| 400 | 0.0145 | 0.0081 | 0.0115 | 0.0070 |
| 600 | 0.0213 | 0.0120 | 0.0172 | 0.0105 |
| 900 | 0.0315 | 0.0180 | 0.0258 | 0.0158 |

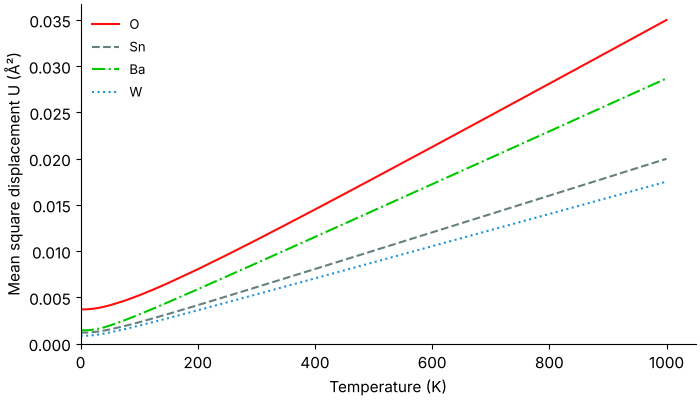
The harmonic mean square displacement along one direction in S3, averaged over directions and over each element's atoms. What remains at 0 K is zero-point motion.

#### The strongest X-ray line, worked through

For 2 2 −2, d = 3.3363 Å, so 2θ = 26.70° and sin θ/λ = 0.1499 per Å. Each element's sum is over its atoms in the calculated cell of 44, and holds their phases and thermal factors.

| Element | f (electrons) | Sum, real part | Imaginary part |
| --- | --- | --- | --- |
| O | 6.47 | −1.471 | −2.141 |
| Sn | 43.31 | 0.981 | 1.714 |
| Ba | 47.85 | 5.466 | 2.501 |
| W | 66.16 | 3.613 | 0.465 |

Adding f times each sum gives |F| = 573.7 electrons. The line's strength is |F|² times the number of equivalent reflections, 4, times the Lorentz and polarisation factor (1 + cos²2θ)/(sin²θ·cos θ) = 34.7. Neutrons have the same form without the factor 1 + cos²2θ.

#### Lines

From 2θ = 3.1° to 70°, 159 distinct reflections reach 1% of the strongest for X-rays or for neutrons. These are the 150 strongest. Reflections that overlap are listed apart.

| h k l | d (Å) | 2θ (°) | Equivalents | X-ray F (electrons) | X-ray strength (strongest = 100) | Neutron F (fm) | Neutron strength (strongest = 100) |
| --- | --- | --- | --- | --- | --- | --- | --- |
| 0 0 2 | 6.8686 | 12.88 | 2 | 165.5 | 18.7 | 31.6 | 22.6 |
| 1 1 −1 | 6.6725 | 13.26 | 4 | 85.4 | 9.4 | 16.9 | 12.2 |
| 0 2 0 | 5.8079 | 15.24 | 2 | 59.2 | 1.7 | 7.9 | 1.0 |
| 1 1 1 | 5.5328 | 16.01 | 4 | 76.9 | 5.2 | 16.7 | 8.2 |
| 0 2 2 | 4.4348 | 20.01 | 4 | 138.3 | 10.6 | 42.8 | 34.9 |
| 1 1 −3 | 4.2777 | 20.75 | 4 | 22.7 | 0.3 | 8.5 | 1.3 |
| 2 0 0 | 4.1026 | 21.64 | 2 | 164.0 | 6.3 | 44.0 | 15.8 |
| 2 0 −2 | 4.0757 | 21.79 | 2 | 147.2 | 5.0 | 33.5 | 9.1 |
| 2 0 1 | 3.6535 | 24.34 | 2 | 82.9 | 1.3 | 6.9 | 0.3 |
| 2 0 −3 | 3.6157 | 24.60 | 2 | 88.6 | 1.4 | 6.6 | 0.3 |
| 1 3 −1 | 3.4975 | 25.45 | 4 | 82.8 | 2.3 | 9.5 | 1.1 |
| 2 2 −1 | 3.4472 | 25.82 | 4 | 137.0 | 6.1 | 11.4 | 1.5 |
| 0 0 4 | 3.4343 | 25.92 | 2 | 738.3 | 88.1 | 58.7 | 19.9 |
| 1 1 3 | 3.4246 | 26.00 | 4 | 39.0 | 0.5 | 17.5 | 3.5 |
| 2 2 0 | 3.3509 | 26.58 | 4 | 470.5 | 67.9 | 30.5 | 10.3 |
| 2 2 −2 | 3.3363 | 26.70 | 4 | 573.7 | 100.0 | 44.8 | 21.9 |
| 1 3 1 | 3.2976 | 27.02 | 4 | 65.4 | 1.3 | 6.5 | 0.4 |
| 2 0 2 | 3.1463 | 28.34 | 2 | 138.4 | 2.6 | 16.4 | 1.3 |
| 2 0 −4 | 3.1102 | 28.68 | 2 | 95.6 | 1.2 | 17.4 | 1.4 |
| 2 2 1 | 3.0925 | 28.85 | 4 | 145.3 | 5.4 | 14.2 | 1.9 |
| 2 2 −3 | 3.0696 | 29.07 | 4 | 148.4 | 5.6 | 14.6 | 2.0 |
| 1 3 −3 | 2.9626 | 30.14 | 4 | 60.2 | 0.8 | 21.8 | 4.1 |
| 0 2 4 | 2.9561 | 30.21 | 4 | 345.2 | 27.8 | 55.0 | 26.1 |
| 0 4 0 | 2.9040 | 30.76 | 2 | 756.1 | 64.2 | 15.9 | 1.1 |
| 1 1 −5 | 2.7818 | 32.15 | 4 | 77.6 | 1.2 | 27.4 | 5.8 |
| 2 2 2 | 2.7664 | 32.34 | 4 | 618.5 | 77.2 | 17.1 | 2.2 |
| 3 1 −1 | 2.7621 | 32.39 | 4 | 88.5 | 1.6 | 29.5 | 6.6 |
| 2 2 −4 | 2.7418 | 32.63 | 4 | 541.3 | 57.9 | 19.5 | 2.8 |
| 0 4 2 | 2.6747 | 33.48 | 4 | 142.4 | 3.8 | 37.5 | 10.0 |
| 3 1 −3 | 2.6458 | 33.85 | 4 | 77.1 | 1.1 | 22.6 | 3.6 |
| 1 3 3 | 2.6301 | 34.06 | 4 | 34.4 | 0.2 | 25.0 | 4.3 |
| 3 1 1 | 2.4869 | 36.09 | 4 | 64.4 | 0.7 | 20.5 | 2.6 |
| 2 2 3 | 2.4443 | 36.74 | 4 | 115.9 | 2.1 | 11.6 | 0.8 |
| 2 2 −5 | 2.4218 | 37.09 | 4 | 117.0 | 2.0 | 12.3 | 0.9 |
| 2 4 0 | 2.3703 | 37.93 | 4 | 18.5 | 0.0 | 97.8 | 54.3 |
| 2 4 −2 | 2.3651 | 38.02 | 4 | 18.3 | 0.0 | 96.6 | 52.7 |
| 1 1 5 | 2.3553 | 38.18 | 4 | 69.5 | 0.7 | 24.8 | 3.5 |
| 2 0 4 | 2.3248 | 38.70 | 2 | 80.5 | 0.4 | 126.2 | 43.6 |
| 1 3 −5 | 2.3032 | 39.08 | 4 | 191.9 | 4.9 | 64.4 | 22.3 |
| 2 0 −6 | 2.3005 | 39.13 | 2 | 123.7 | 1.0 | 109.4 | 32.1 |
| 3 3 −1 | 2.2919 | 39.28 | 4 | 9.4 | 0.0 | 47.6 | 12.1 |
| 0 0 6 | 2.2895 | 39.32 | 2 | 239.5 | 3.8 | 19.5 | 1.0 |
| 3 1 −5 | 2.2529 | 39.99 | 4 | 88.8 | 1.0 | 34.8 | 6.3 |
| 3 3 −3 | 2.2242 | 40.53 | 4 | 69.7 | 0.6 | 19.4 | 1.9 |
| 0 4 4 | 2.2174 | 40.66 | 4 | 725.6 | 64.2 | 130.7 | 85.4 |
| 1 5 1 | 2.1794 | 41.40 | 4 | 47.0 | 0.3 | 41.1 | 8.2 |
| 2 2 4 | 2.1583 | 41.82 | 4 | 243.4 | 6.8 | 56.8 | 15.4 |
| 4 0 −2 | 2.1416 | 42.16 | 2 | 762.3 | 32.7 | 206.5 | 100.0 |
| 2 2 −6 | 2.1389 | 42.22 | 4 | 328.6 | 12.1 | 65.0 | 19.8 |
| 2 4 2 | 2.1339 | 42.32 | 4 | 155.3 | 2.7 | 39.5 | 7.3 |
| 0 2 6 | 2.1300 | 42.40 | 4 | 63.7 | 0.5 | 16.6 | 1.3 |
| 2 4 −4 | 2.1226 | 42.56 | 4 | 110.2 | 1.3 | 28.9 | 3.8 |
| 4 0 −1 | 2.1198 | 42.62 | 2 | 232.9 | 3.0 | 18.2 | 0.8 |
| 4 0 −3 | 2.1124 | 42.77 | 2 | 219.2 | 2.6 | 13.7 | 0.4 |
| 3 1 3 | 2.0641 | 43.82 | 4 | 59.0 | 0.4 | 27.9 | 3.4 |
| 4 0 0 | 2.0513 | 44.11 | 2 | 201.8 | 2.1 | 41.6 | 3.7 |
| 1 1 −7 | 2.0154 | 44.94 | 4 | 48.9 | 0.2 | 17.0 | 1.2 |
| 4 2 −1 | 1.9913 | 45.51 | 4 | 119.4 | 1.3 | 6.7 | 0.2 |
| 1 5 3 | 1.9494 | 46.55 | 4 | 110.9 | 1.1 | 35.4 | 5.0 |
| 4 0 1 | 1.9486 | 46.57 | 2 | 218.0 | 2.1 | 25.5 | 1.3 |
| 0 6 0 | 1.9360 | 46.89 | 2 | 3.5 | 0.0 | 37.4 | 2.7 |
| 4 2 0 | 1.9342 | 46.94 | 4 | 34.4 | 0.1 | 33.8 | 4.4 |
| 4 0 −5 | 1.9314 | 47.01 | 2 | 218.7 | 2.1 | 23.5 | 1.1 |
| 4 2 −4 | 1.9229 | 47.23 | 4 | 63.8 | 0.4 | 27.4 | 2.9 |
| 0 6 2 | 1.8633 | 48.84 | 4 | 110.3 | 1.0 | 24.5 | 2.2 |
| 3 1 −7 | 1.8456 | 49.34 | 4 | 97.0 | 0.7 | 45.9 | 7.5 |
| 4 0 2 | 1.8268 | 49.88 | 2 | 516.4 | 10.3 | 58.2 | 5.9 |
| 2 4 4 | 1.8149 | 50.23 | 4 | 247.6 | 4.6 | 77.5 | 20.9 |
| 1 3 −7 | 1.8093 | 50.40 | 4 | 42.6 | 0.1 | 29.6 | 3.0 |
| 4 0 −6 | 1.8079 | 50.44 | 2 | 532.1 | 10.6 | 42.8 | 3.2 |
| 1 5 −5 | 1.8045 | 50.54 | 4 | 84.5 | 0.5 | 36.4 | 4.6 |
| 2 4 −6 | 1.8033 | 50.58 | 4 | 270.2 | 5.4 | 76.7 | 20.2 |
| 3 5 −1 | 1.7991 | 50.70 | 4 | 68.3 | 0.3 | 35.2 | 4.2 |
| 0 4 6 | 1.7979 | 50.74 | 4 | 347.9 | 9.0 | 142.3 | 69.1 |
| 2 0 6 | 1.7920 | 50.92 | 2 | 329.8 | 4.0 | 21.9 | 0.8 |
| 2 0 −8 | 1.7763 | 51.40 | 2 | 284.9 | 2.9 | 25.3 | 1.1 |
| 1 1 7 | 1.7743 | 51.46 | 4 | 103.6 | 0.8 | 19.2 | 1.2 |
| 3 5 −3 | 1.7658 | 51.73 | 4 | 92.2 | 0.6 | 37.5 | 4.6 |
| 2 6 0 | 1.7508 | 52.20 | 4 | 359.9 | 9.0 | 26.8 | 2.3 |
| 2 6 −2 | 1.7487 | 52.27 | 4 | 441.8 | 13.5 | 21.4 | 1.5 |
| 4 2 2 | 1.7426 | 52.47 | 4 | 240.7 | 4.0 | 48.9 | 7.7 |
| 4 2 −6 | 1.7262 | 53.01 | 4 | 214.2 | 3.1 | 38.4 | 4.7 |
| 4 4 −2 | 1.7236 | 53.09 | 4 | 541.0 | 19.5 | 13.8 | 0.6 |
| 0 0 8 | 1.7171 | 53.31 | 2 | 367.5 | 4.5 | 19.2 | 0.6 |
| 2 2 6 | 1.7123 | 53.47 | 4 | 498.0 | 16.3 | 33.7 | 3.6 |
| 4 4 −1 | 1.7122 | 53.47 | 4 | 216.5 | 3.1 | 19.5 | 1.2 |
| 4 4 −3 | 1.7083 | 53.61 | 4 | 206.6 | 2.8 | 18.6 | 1.1 |
| 2 2 −8 | 1.6987 | 53.93 | 4 | 466.1 | 14.0 | 37.1 | 4.2 |
| 4 0 3 | 1.6987 | 53.93 | 2 | 193.2 | 1.2 | 20.3 | 0.6 |
| 5 1 −3 | 1.6906 | 54.21 | 4 | 119.2 | 0.9 | 33.9 | 3.5 |
| 3 1 5 | 1.6901 | 54.23 | 4 | 27.9 | 0.0 | 25.7 | 2.0 |
| 0 6 4 | 1.6864 | 54.36 | 4 | 308.0 | 6.0 | 91.9 | 25.8 |
| 3 3 −7 | 1.6834 | 54.46 | 4 | 36.3 | 0.1 | 25.7 | 2.0 |
| 4 4 0 | 1.6755 | 54.74 | 4 | 181.1 | 2.0 | 38.5 | 4.5 |
| 1 5 5 | 1.6710 | 54.90 | 4 | 91.8 | 0.5 | 24.0 | 1.7 |
| 5 1 −1 | 1.6701 | 54.93 | 4 | 86.6 | 0.5 | 43.8 | 5.8 |
| 4 4 −4 | 1.6681 | 55.00 | 4 | 31.8 | 0.1 | 20.2 | 1.2 |
| 2 6 2 | 1.6488 | 55.70 | 4 | 529.1 | 16.8 | 36.9 | 4.0 |
| 0 2 8 | 1.6467 | 55.78 | 4 | 459.2 | 12.6 | 86.1 | 21.7 |
| 2 6 −4 | 1.6436 | 55.90 | 4 | 476.0 | 13.5 | 41.3 | 5.0 |
| 3 5 −5 | 1.6332 | 56.28 | 4 | 130.4 | 1.0 | 29.9 | 2.6 |
| 4 2 3 | 1.6303 | 56.39 | 4 | 153.4 | 1.4 | 11.3 | 0.4 |
| 1 7 −1 | 1.6261 | 56.55 | 4 | 105.0 | 0.6 | 30.4 | 2.6 |
| 4 4 1 | 1.6181 | 56.86 | 4 | 195.2 | 2.2 | 14.8 | 0.6 |
| 4 2 −7 | 1.6136 | 57.03 | 4 | 148.6 | 1.3 | 9.4 | 0.3 |
| 4 4 −5 | 1.6082 | 57.24 | 4 | 201.0 | 2.3 | 18.1 | 0.9 |
| 4 0 4 | 1.5732 | 58.64 | 2 | 232.9 | 1.4 | 18.8 | 0.5 |
| 1 1 −9 | 1.5702 | 58.75 | 4 | 133.4 | 0.9 | 32.9 | 2.9 |
| 5 3 −3 | 1.5633 | 59.04 | 4 | 138.7 | 1.0 | 33.1 | 2.9 |
| 5 1 1 | 1.5626 | 59.07 | 4 | 74.2 | 0.3 | 31.3 | 2.6 |
| 1 7 −3 | 1.5610 | 59.14 | 4 | 58.3 | 0.2 | 24.3 | 1.6 |
| 4 4 2 | 1.5463 | 59.76 | 4 | 510.7 | 13.3 | 110.2 | 31.9 |
| 4 4 −6 | 1.5348 | 60.25 | 4 | 532.5 | 14.2 | 110.2 | 31.6 |
| 2 4 6 | 1.5250 | 60.68 | 4 | 326.6 | 5.3 | 23.7 | 1.4 |
| 4 2 4 | 1.5184 | 60.97 | 4 | 113.7 | 0.6 | 24.6 | 1.5 |
| 2 4 −8 | 1.5154 | 61.11 | 4 | 271.8 | 3.6 | 16.1 | 0.7 |
| 1 7 3 | 1.5058 | 61.53 | 4 | 23.0 | 0.0 | 23.6 | 1.4 |
| 5 3 −5 | 1.5026 | 61.68 | 4 | 66.4 | 0.2 | 31.6 | 2.5 |
| 2 6 4 | 1.4877 | 62.37 | 4 | 179.9 | 1.5 | 35.2 | 3.1 |
| 2 6 −6 | 1.4813 | 62.67 | 4 | 258.0 | 3.1 | 47.2 | 5.5 |
| 0 4 8 | 1.4780 | 62.82 | 4 | 368.6 | 6.2 | 54.1 | 7.2 |
| 5 1 −7 | 1.4747 | 62.98 | 4 | 114.5 | 0.6 | 22.0 | 1.2 |
| 4 4 3 | 1.4662 | 63.39 | 4 | 173.9 | 1.4 | 10.5 | 0.3 |
| 5 3 1 | 1.4605 | 63.67 | 4 | 42.8 | 0.1 | 29.4 | 2.1 |
| 4 4 −7 | 1.4540 | 63.98 | 4 | 173.4 | 1.3 | 16.2 | 0.6 |
| 0 8 0 | 1.4520 | 64.08 | 2 | 687.6 | 10.3 | 192.1 | 43.8 |
| 2 0 8 | 1.4431 | 64.52 | 2 | 152.8 | 0.5 | 33.3 | 1.3 |
| 4 6 −2 | 1.4362 | 64.87 | 4 | 30.8 | 0.0 | 28.0 | 1.8 |
| 1 1 9 | 1.4179 | 65.81 | 4 | 52.1 | 0.1 | 27.6 | 1.7 |
| 3 7 −3 | 1.4162 | 65.90 | 4 | 64.2 | 0.2 | 28.3 | 1.8 |
| 4 6 −4 | 1.4036 | 66.57 | 4 | 62.9 | 0.2 | 24.5 | 1.3 |
| 2 2 8 | 1.4005 | 66.74 | 4 | 15.3 | 0.0 | 35.4 | 2.8 |
| 2 2 −10 | 1.3909 | 67.26 | 4 | 62.8 | 0.2 | 38.0 | 3.2 |
| 3 7 1 | 1.3902 | 67.30 | 4 | 52.7 | 0.1 | 33.2 | 2.4 |
| 5 3 −7 | 1.3880 | 67.42 | 4 | 218.4 | 1.9 | 104.2 | 24.0 |
| 6 2 −3 | 1.3865 | 67.50 | 4 | 241.7 | 2.3 | 28.0 | 1.7 |
| 4 4 4 | 1.3832 | 67.68 | 4 | 314.8 | 3.9 | 146.4 | 47.1 |
| 6 2 −2 | 1.3810 | 67.80 | 4 | 225.9 | 2.0 | 24.9 | 1.4 |
| 6 2 −4 | 1.3779 | 67.98 | 4 | 347.3 | 4.7 | 37.7 | 3.1 |
| 3 5 5 | 1.3762 | 68.07 | 4 | 38.6 | 0.1 | 26.1 | 1.5 |
| 0 0 10 | 1.3737 | 68.21 | 2 | 324.3 | 2.0 | 113.7 | 14.1 |
| 4 4 −8 | 1.3709 | 68.37 | 4 | 156.1 | 0.9 | 91.5 | 18.2 |
| 2 8 0 | 1.3688 | 68.49 | 4 | 123.2 | 0.6 | 32.4 | 2.3 |
| 2 8 −2 | 1.3678 | 68.55 | 4 | 112.9 | 0.5 | 28.4 | 1.7 |
| 1 7 5 | 1.3659 | 68.66 | 4 | 88.5 | 0.3 | 44.4 | 4.3 |
| 5 5 −1 | 1.3654 | 68.69 | 4 | 30.7 | 0.0 | 30.8 | 2.0 |
| 6 2 −1 | 1.3620 | 68.88 | 4 | 261.3 | 2.6 | 34.8 | 2.6 |
| 6 2 −5 | 1.3561 | 69.22 | 4 | 256.9 | 2.5 | 31.9 | 2.2 |
| 4 0 6 | 1.3473 | 69.74 | 2 | 261.7 | 1.3 | 6.8 | 0.0 |
| 3 7 −5 | 1.3450 | 69.88 | 4 | 45.6 | 0.1 | 47.4 | 4.7 |

### Limits

As a test, six supercells were drawn from the harmonic phonons' own distribution of displacements, with zero-point motion. This is the rms force that the harmonic constants miss in them, as a share of the whole, at the first of 100, 300 and 600 K where it passes 40%. The test's supercell is smaller than the phonons', and has harmonic constants of its own. A large share need not shift an element's mean frequency much.

| T (K) | All atoms of S3 | O | Sn | Ba | W |
| --- | --- | --- | --- | --- | --- |
| 600 | 35% | 36% | 38% | 44% | 31% |

Texture, absorption, anomalous scattering and diffuse scattering are left out. With the force constants interpolated between the supercell's own wave vectors, S3 has imaginary modes down to 0.60i THz, which are left out of any sum that meets them. At q = (−1/6, 0, 1/6) in the conventional cell's reciprocal axes, interpolation gives 0.60i THz, and a supercell that holds that wave vector gives 0.41 THz. So that mode is an artefact of the interpolation. False softness tends to overstate the atoms' thermal motion, and makes other values that hang on the lowest modes less sure. For Ba in S3 44% of the rms force isn't harmonic at 600 K, so that element's motion is rough from there. No separate long-range electric term is added to the phonons, so the splitting of longitudinal from transverse optical modes is missing at Γ and rough near it.

## Local structure and the atoms' vibrations of polymorph S3

The phonons here are calculated in the learned interatomic potential that was used for the structure search.

Total scattering and X-ray absorption fine structure see distances between atoms, blurred by vibration. Neighbours tend to move together, so the blur is less than their separate motions would give. For two atoms joined by the unit vector d, the mean square relative displacement is σ² = d·U₁·d + d·U₂·d − 2⟨(d·u₁)(d·u₂)⟩, where U is an atom's own mean square displacement and the last term is summed over all the phonons with their phases.

### Polymorph S3

The phonons are the learned potential's, from a supercell of 3124 atoms and a mesh of 10×10×4 wave vectors. Distances are those of its static structure, with no thermal expansion.

#### Near contacts

Each row is a set of contacts that symmetry makes equal, in the first shell of its two elements. Two elements are listed if their shortest distance is within 1.25 times the larger of their nearest-neighbour distances. A shell ends at the widest gap in their distances that begins within 1.35 times the shortest. σ² is in Å². The last column is the share of the two atoms' separate motion at 300 K that their moving together removes.

| Pair | Length (Å) | In the primitive cell | σ² at 20 K | σ² at 100 K | σ² at 200 K | σ² at 300 K | σ² at 450 K | σ² at 600 K | Correlation |
| --- | --- | --- | --- | --- | --- | --- | --- | --- | --- |
| Sn–O | 2.065 | 1 | 0.0024 | 0.0026 | 0.0032 | 0.0040 | 0.0054 | 0.0069 | 67% |
| Sn–O | 2.082 | 2 | 0.0026 | 0.0027 | 0.0032 | 0.0039 | 0.0052 | 0.0066 | 66% |
| Sn–O | 2.083 | 2 | 0.0025 | 0.0027 | 0.0032 | 0.0039 | 0.0052 | 0.0065 | 65% |
| Sn–O | 2.110 | 1 | 0.0028 | 0.0032 | 0.0043 | 0.0056 | 0.0077 | 0.0099 | 61% |
| Sn–O | 2.687 | 1 | 0.0043 | 0.0069 | 0.0114 | 0.0163 | 0.0237 | 0.0313 | −1% |
| Sn–O | 2.780 | 1 | 0.0043 | 0.0066 | 0.0108 | 0.0153 | 0.0223 | 0.0294 | 4% |
| Ba–O | 2.598 | 2 | 0.0036 | 0.0040 | 0.0052 | 0.0069 | 0.0096 | 0.0125 | 57% |
| Ba–O | 2.677 | 2 | 0.0040 | 0.0047 | 0.0066 | 0.0089 | 0.0126 | 0.0164 | 49% |
| Ba–O | 2.686 | 2 | 0.0042 | 0.0048 | 0.0067 | 0.0091 | 0.0129 | 0.0168 | 52% |
| Ba–O | 2.687 | 2 | 0.0046 | 0.0056 | 0.0081 | 0.0112 | 0.0161 | 0.0211 | 50% |
| Ba–O | 2.703 | 2 | 0.0043 | 0.0050 | 0.0069 | 0.0093 | 0.0132 | 0.0173 | 45% |
| Ba–O | 2.710 | 1 | 0.0044 | 0.0050 | 0.0070 | 0.0095 | 0.0135 | 0.0177 | 49% |
| Ba–O | 2.719 | 2 | 0.0043 | 0.0050 | 0.0071 | 0.0097 | 0.0138 | 0.0180 | 45% |
| Ba–O | 2.738 | 2 | 0.0044 | 0.0056 | 0.0083 | 0.0114 | 0.0164 | 0.0216 | 40% |
| Ba–O | 2.739 | 2 | 0.0045 | 0.0055 | 0.0079 | 0.0109 | 0.0156 | 0.0204 | 36% |
| Ba–O | 2.742 | 2 | 0.0044 | 0.0055 | 0.0082 | 0.0113 | 0.0162 | 0.0213 | 36% |
| Ba–O | 2.743 | 2 | 0.0046 | 0.0057 | 0.0083 | 0.0115 | 0.0165 | 0.0216 | 37% |
| Ba–O | 2.743 | 2 | 0.0047 | 0.0056 | 0.0082 | 0.0113 | 0.0162 | 0.0213 | 37% |
| Ba–O | 2.748 | 2 | 0.0045 | 0.0054 | 0.0078 | 0.0106 | 0.0152 | 0.0199 | 41% |
| Ba–O | 2.750 | 2 | 0.0044 | 0.0054 | 0.0078 | 0.0106 | 0.0152 | 0.0199 | 42% |
| Ba–O | 2.767 | 2 | 0.0044 | 0.0053 | 0.0075 | 0.0102 | 0.0146 | 0.0191 | 41% |
| Ba–O | 2.772 | 2 | 0.0046 | 0.0057 | 0.0082 | 0.0113 | 0.0163 | 0.0213 | 42% |
| Ba–O | 2.778 | 2 | 0.0046 | 0.0054 | 0.0078 | 0.0106 | 0.0152 | 0.0199 | 41% |
| Ba–O | 2.798 | 2 | 0.0053 | 0.0067 | 0.0101 | 0.0141 | 0.0203 | 0.0268 | 37% |
| Ba–O | 2.798 | 1 | 0.0050 | 0.0061 | 0.0089 | 0.0123 | 0.0178 | 0.0233 | 38% |
| Ba–O | 2.812 | 2 | 0.0054 | 0.0070 | 0.0108 | 0.0151 | 0.0220 | 0.0289 | 33% |
| Ba–O | 2.837 | 1 | 0.0048 | 0.0062 | 0.0094 | 0.0130 | 0.0188 | 0.0248 | 32% |
| Ba–O | 2.853 | 2 | 0.0057 | 0.0077 | 0.0121 | 0.0170 | 0.0248 | 0.0327 | 33% |
| Ba–O | 2.874 | 1 | 0.0052 | 0.0067 | 0.0102 | 0.0143 | 0.0207 | 0.0272 | 25% |
| Ba–O | 2.894 | 2 | 0.0059 | 0.0078 | 0.0122 | 0.0173 | 0.0251 | 0.0332 | 32% |
| Ba–O | 2.898 | 2 | 0.0056 | 0.0074 | 0.0116 | 0.0163 | 0.0237 | 0.0312 | 22% |
| Ba–O | 2.901 | 2 | 0.0065 | 0.0103 | 0.0175 | 0.0252 | 0.0370 | 0.0490 | 10% |
| Ba–O | 2.913 | 2 | 0.0059 | 0.0081 | 0.0129 | 0.0183 | 0.0267 | 0.0352 | 17% |
| Ba–O | 2.924 | 2 | 0.0068 | 0.0110 | 0.0188 | 0.0271 | 0.0400 | 0.0529 | 5% |
| Ba–O | 2.951 | 2 | 0.0062 | 0.0088 | 0.0142 | 0.0202 | 0.0296 | 0.0391 | 15% |
| Ba–O | 2.953 | 2 | 0.0069 | 0.0102 | 0.0170 | 0.0244 | 0.0358 | 0.0474 | 21% |
| Ba–O | 2.955 | 2 | 0.0067 | 0.0104 | 0.0175 | 0.0252 | 0.0371 | 0.0491 | 9% |
| Ba–O | 2.966 | 2 | 0.0055 | 0.0075 | 0.0118 | 0.0167 | 0.0243 | 0.0320 | 27% |
| Ba–O | 2.976 | 2 | 0.0056 | 0.0076 | 0.0119 | 0.0168 | 0.0245 | 0.0323 | 25% |
| Ba–O | 2.976 | 2 | 0.0069 | 0.0103 | 0.0172 | 0.0247 | 0.0363 | 0.0481 | 12% |
| Ba–O | 3.011 | 2 | 0.0067 | 0.0097 | 0.0160 | 0.0229 | 0.0336 | 0.0444 | 16% |
| Ba–O | 3.022 | 2 | 0.0065 | 0.0096 | 0.0160 | 0.0229 | 0.0336 | 0.0444 | 9% |
| Ba–O | 3.057 | 2 | 0.0072 | 0.0117 | 0.0200 | 0.0289 | 0.0426 | 0.0565 | −2% |
| Ba–O | 3.070 | 2 | 0.0072 | 0.0113 | 0.0192 | 0.0278 | 0.0409 | 0.0542 | 1% |
| Ba–O | 3.127 | 2 | 0.0056 | 0.0079 | 0.0126 | 0.0179 | 0.0261 | 0.0345 | 12% |
| Ba–O | 3.143 | 2 | 0.0066 | 0.0102 | 0.0171 | 0.0245 | 0.0360 | 0.0477 | 4% |
| Ba–O | 3.147 | 2 | 0.0056 | 0.0082 | 0.0132 | 0.0188 | 0.0274 | 0.0362 | 7% |
| Ba–O | 3.158 | 2 | 0.0073 | 0.0120 | 0.0206 | 0.0298 | 0.0439 | 0.0582 | −8% |
| Ba–O | 3.248 | 2 | 0.0062 | 0.0096 | 0.0161 | 0.0230 | 0.0338 | 0.0447 | −3% |
| Ba–O | 3.332 | 2 | 0.0066 | 0.0104 | 0.0175 | 0.0252 | 0.0370 | 0.0490 | −1% |
| Ba–O | 3.347 | 2 | 0.0055 | 0.0080 | 0.0129 | 0.0183 | 0.0267 | 0.0353 | 9% |
| Ba–O | 3.414 | 2 | 0.0070 | 0.0115 | 0.0197 | 0.0284 | 0.0419 | 0.0555 | −1% |
| Ba–O | 3.436 | 2 | 0.0082 | 0.0144 | 0.0253 | 0.0369 | 0.0546 | 0.0724 | −13% |
| W–O | 1.801 | 2 | 0.0015 | 0.0015 | 0.0015 | 0.0016 | 0.0019 | 0.0022 | 85% |
| W–O | 1.802 | 2 | 0.0015 | 0.0015 | 0.0016 | 0.0017 | 0.0019 | 0.0022 | 89% |
| W–O | 1.803 | 2 | 0.0015 | 0.0015 | 0.0015 | 0.0016 | 0.0019 | 0.0022 | 85% |
| W–O | 1.804 | 2 | 0.0015 | 0.0015 | 0.0016 | 0.0017 | 0.0019 | 0.0023 | 90% |
| W–O | 1.804 | 2 | 0.0015 | 0.0015 | 0.0015 | 0.0016 | 0.0019 | 0.0022 | 83% |
| W–O | 1.814 | 2 | 0.0015 | 0.0015 | 0.0016 | 0.0017 | 0.0020 | 0.0023 | 83% |
| W–O | 1.814 | 2 | 0.0015 | 0.0016 | 0.0016 | 0.0017 | 0.0020 | 0.0023 | 84% |
| W–O | 1.817 | 2 | 0.0016 | 0.0016 | 0.0016 | 0.0017 | 0.0020 | 0.0024 | 85% |
| W–O | 1.831 | 1 | 0.0016 | 0.0017 | 0.0017 | 0.0018 | 0.0022 | 0.0026 | 83% |
| W–O | 1.845 | 1 | 0.0017 | 0.0018 | 0.0018 | 0.0020 | 0.0024 | 0.0029 | 82% |
| W–O | 1.924 | 2 | 0.0019 | 0.0020 | 0.0023 | 0.0026 | 0.0034 | 0.0042 | 74% |
| W–O | 1.925 | 2 | 0.0019 | 0.0020 | 0.0023 | 0.0027 | 0.0035 | 0.0043 | 70% |
| W–O | 1.966 | 1 | 0.0021 | 0.0022 | 0.0025 | 0.0030 | 0.0038 | 0.0048 | 70% |
| W–O | 1.967 | 1 | 0.0021 | 0.0022 | 0.0025 | 0.0029 | 0.0037 | 0.0046 | 71% |
| W–O | 2.032 | 2 | 0.0024 | 0.0026 | 0.0031 | 0.0039 | 0.0051 | 0.0065 | 67% |
| W–O | 2.047 | 2 | 0.0025 | 0.0027 | 0.0033 | 0.0041 | 0.0055 | 0.0070 | 66% |
| W–O | 2.089 | 2 | 0.0024 | 0.0027 | 0.0036 | 0.0046 | 0.0063 | 0.0081 | 53% |
| W–O | 2.105 | 2 | 0.0025 | 0.0029 | 0.0038 | 0.0050 | 0.0068 | 0.0088 | 52% |

Where a shell is narrow, a measurement sees its thermal σ² and the static variance of its lengths added together. By kind, and split at any gap of over 0.2 Å, these are:

| Pair | Contacts in the primitive cell | Mean length (Å) | Static variance (Å²) | Thermal σ² at 20 K (Å²) | At 300 K | Range of lengths (Å) | Range of σ² at 300 K |
| --- | --- | --- | --- | --- | --- | --- | --- |
| Sn–O from 2.06 Å | 6 | 2.084 | 0.0002 | 0.0026 | 0.0042 | 2.065 to 2.110 | 0.0039 to 0.0056 |
| Sn–O from 2.69 Å | 2 | 2.733 | 0.0022 | 0.0043 | 0.0158 | 2.687 to 2.780 | 0.0153 to 0.0163 |
| Ba–O | 90 | 2.922 | 0.0434 | 0.0056 | 0.0176 | 2.598 to 3.436 | 0.0069 to 0.0369 |
| W–O | 32 | 1.899 | 0.0122 | 0.0018 | 0.0026 | 1.801 to 2.105 | 0.0016 to 0.0050 |

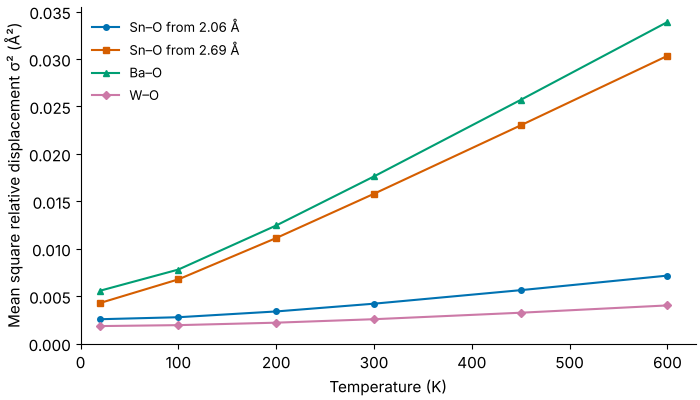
The mean σ² of each kind of near contact in S3. A stiff bond has a small value that rises slowly.

#### Pair distribution

Every pair within 13.5 Å adds a Gaussian of variance σ² at its distance. With ρᵢⱼ(r) the pairs of two elements per Å and per atom, each counted from both of its atoms, ρ the atoms per Å³ and w an element's weight, G(r) = Σ wᵢ·wⱼ·ρᵢⱼ(r)/(⟨w⟩²·r) − 4πr·ρ. Here ρ = 1/15.174. For X-rays w is taken as the atomic number, and for neutrons it is the natural element's scattering length in pymatgen's table. At 300 K, in 1/Å²:

| r (Å) | X-rays | neutrons |
| --- | --- | --- |
| 1.20 | −0.99 | −0.99 |
| 1.30 | −1.08 | −1.08 |
| 1.40 | −1.16 | −1.16 |
| 1.50 | −1.24 | −1.24 |
| 1.60 | −1.33 | −1.33 |
| 1.70 | −1.30 | −1.28 |
| 1.80 | 1.77 | 2.35 |
| 1.90 | −0.52 | −0.32 |
| 2.00 | −0.54 | −0.14 |
| 2.10 | −0.67 | −0.07 |
| 2.20 | −1.59 | −1.46 |
| 2.30 | −1.82 | −1.80 |
| 2.40 | −1.79 | −1.70 |
| 2.50 | −1.64 | −0.88 |
| 2.60 | −1.08 | 1.64 |
| 2.70 | −0.36 | 4.23 |
| 2.80 | −0.34 | 4.52 |
| 2.90 | −0.92 | 2.35 |
| 3.00 | −1.44 | 0.37 |
| 3.10 | −1.81 | −0.76 |
| 3.20 | −2.10 | −1.27 |
| 3.30 | −2.16 | −1.42 |
| 3.40 | −0.75 | −1.29 |
| 3.50 | 3.90 | −0.65 |
| 3.60 | 7.43 | −0.02 |
| 3.70 | 5.41 | −0.12 |
| 3.80 | 1.53 | −0.72 |
| 3.90 | 0.26 | −0.92 |
| 4.00 | 2.11 | −0.65 |
| 4.10 | 1.06 | −0.68 |
| 4.20 | 0.23 | −0.67 |
| 4.30 | 0.05 | −0.43 |
| 4.40 | −0.39 | −0.04 |
| 4.50 | −0.39 | 0.35 |
| 4.60 | −0.51 | 0.26 |
| 4.70 | −0.87 | −0.01 |
| 4.80 | −0.94 | 0.19 |
| 4.90 | −0.86 | 0.65 |
| 5.00 | −0.95 | 1.06 |
| 5.10 | −0.89 | 1.40 |
| 5.20 | −0.60 | 1.33 |
| 5.30 | −0.45 | 0.72 |
| 5.40 | −0.66 | 0.31 |
| 5.50 | −0.24 | 0.30 |
| 5.60 | 0.22 | 0.21 |
| 5.70 | 0.31 | 0.10 |
| 5.80 | 0.36 | −0.04 |
| 5.90 | −0.62 | −0.60 |
| 6.00 | −0.97 | −0.97 |
| 6.10 | −1.17 | −1.00 |
| 6.20 | −1.80 | −0.94 |
| 6.30 | −2.30 | −0.97 |
| 6.40 | −2.81 | −1.12 |
| 6.50 | −3.06 | −1.31 |
| 6.60 | −2.44 | −1.39 |
| 6.70 | −0.60 | −1.09 |
| 6.80 | 1.95 | −0.61 |
| 6.90 | 4.42 | −0.05 |
| 7.00 | 5.92 | 0.92 |
| 7.10 | 7.29 | 2.29 |
| 7.20 | 6.10 | 2.76 |
| 7.30 | 1.62 | 1.95 |
| 7.40 | −1.38 | 1.27 |
| 7.50 | −2.29 | 1.22 |
| 7.60 | −1.96 | 1.15 |
| 7.70 | −1.47 | 0.68 |
| 7.80 | −1.11 | −0.12 |
| 7.90 | −0.96 | −1.09 |
| 8.00 | −1.15 | −1.71 |

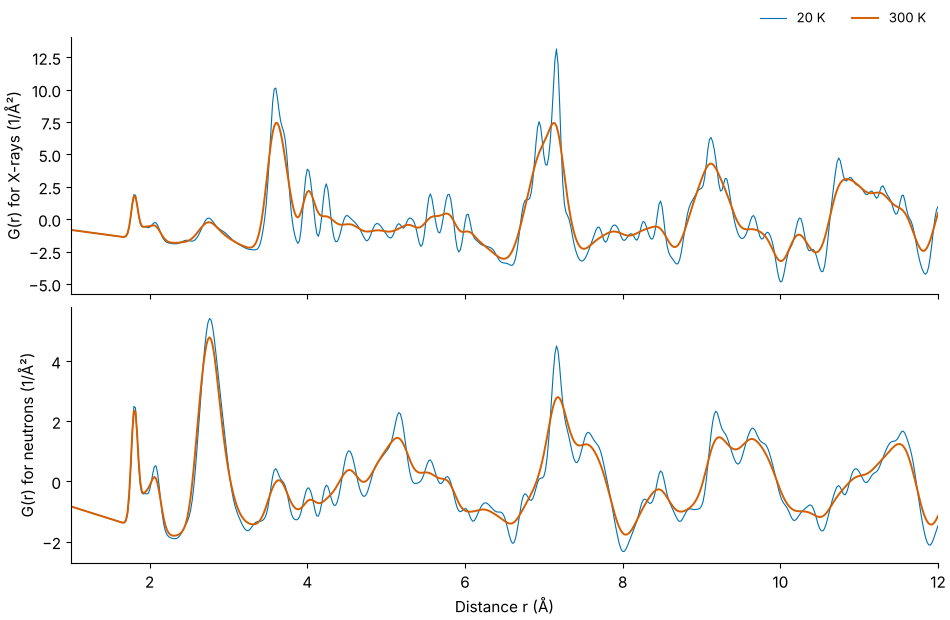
The reduced pair distribution function of S3 at 20 and 300 K, weighted for X-rays and for neutrons. The peaks' widths come from harmonic vibration alone, with no instrument's blur.

#### Kinetic energies and isotopes

An atom's kinetic energy K is half of its share of every mode's energy, and its mean force constant is its mass times its mean square angular frequency. K exceeds the classical 3kT/2 by an amount that, when hot, goes as the force constant over the mass, so among one element's sites the stiffest draws the heavy isotopes most. Modes too soft to count elsewhere are given their classical energy here. For a nominal isotope one unit heavier than the element's mean mass m, whether or not it has one, ln β = (K/kT − 3/2)/(m + 1), to first order in the mass. For the first site below at 300 K that is (55.437/25.852 − 1.5)/(16.00 + 1) = 37.91×10⁻³. Between two phases at equilibrium the difference of their 1000 ln β is the vibrational part of the fractionation, per thousand. In the heaviest elements the nucleus's size matters more.

| Element | Atoms | Nearest neighbour (Å) | K at 20 K (meV) | K at 300 K | K at 600 K | Force constant (N/m) | 1000 ln β at 300 K | At 600 K |
| --- | --- | --- | --- | --- | --- | --- | --- | --- |
| O | 2 | 1.814 | 41.666 | 55.437 | 86.890 | 248 | 37.91 | 10.62 |
| O | 2 | 1.925 | 39.736 | 54.063 | 86.039 | 225 | 34.78 | 9.65 |
| O | 2 | 1.804 | 42.065 | 55.603 | 86.978 | 250 | 38.28 | 10.72 |
| O | 2 | 1.814 | 41.620 | 55.265 | 86.748 | 244 | 37.52 | 10.46 |
| O | 2 | 2.047 | 33.746 | 49.812 | 83.495 | 155 | 25.11 | 6.76 |
| O | 1 | 1.966 | 36.440 | 51.499 | 84.472 | 181 | 28.95 | 7.87 |
| O | 1 | 1.845 | 38.353 | 52.948 | 85.354 | 205 | 32.24 | 8.87 |
| O | 2 | 1.803 | 43.809 | 56.401 | 87.412 | 262 | 40.10 | 11.21 |
| O | 2 | 1.804 | 41.653 | 55.695 | 87.077 | 254 | 38.49 | 10.83 |
| O | 2 | 1.924 | 39.945 | 54.029 | 85.988 | 223 | 34.70 | 9.59 |
| O | 2 | 1.802 | 42.376 | 55.806 | 87.103 | 254 | 38.75 | 10.86 |
| O | 2 | 1.817 | 41.476 | 55.095 | 86.641 | 241 | 37.13 | 10.34 |
| O | 2 | 2.032 | 33.940 | 50.060 | 83.647 | 159 | 25.67 | 6.93 |
| O | 1 | 1.967 | 36.950 | 52.026 | 84.809 | 191 | 30.15 | 8.25 |
| O | 1 | 1.831 | 38.780 | 53.486 | 85.704 | 215 | 33.47 | 9.27 |
| O | 2 | 1.801 | 43.742 | 56.399 | 87.420 | 262 | 40.10 | 11.22 |
| Sn | 1 | 2.082 | 14.237 | 40.965 | 78.682 | 214 | 0.71 | 0.18 |
| Sn | 1 | 2.065 | 14.712 | 41.074 | 78.739 | 225 | 0.74 | 0.19 |
| Ba | 1 | 2.687 | 9.809 | 39.780 | 78.064 | 111 | 0.28 | 0.07 |
| Ba | 1 | 2.677 | 10.208 | 39.840 | 78.094 | 118 | 0.30 | 0.08 |
| Ba | 2 | 2.686 | 9.048 | 39.612 | 77.978 | 92 | 0.23 | 0.06 |
| Ba | 1 | 2.739 | 9.610 | 39.710 | 78.028 | 103 | 0.26 | 0.07 |
| Ba | 1 | 2.598 | 10.078 | 39.845 | 78.097 | 118 | 0.30 | 0.08 |
| Ba | 2 | 2.719 | 9.130 | 39.618 | 77.981 | 93 | 0.23 | 0.06 |
| W | 1 | 1.803 | 18.589 | 43.454 | 80.086 | 761 | 0.98 | 0.26 |
| W | 2 | 1.804 | 18.205 | 43.549 | 80.155 | 784 | 1.00 | 0.27 |
| W | 1 | 1.801 | 18.486 | 43.503 | 80.120 | 773 | 0.99 | 0.27 |
| W | 2 | 1.802 | 18.252 | 43.558 | 80.158 | 785 | 1.00 | 0.27 |

### Limits

As a test, six supercells were drawn from the harmonic phonons' own distribution of displacements, with zero-point motion. This is the rms force that the harmonic constants miss in them, as a share of the whole, at the first of 100, 300 and 600 K where it passes 40%. The test's supercell is smaller than the phonons', and has harmonic constants of its own. A large share need not shift an element's mean frequency much.

| T (K) | All atoms of S3 | O | Sn | Ba | W |
| --- | --- | --- | --- | --- | --- |
| 600 | 35% | 36% | 38% | 44% | 31% |

The motion is harmonic, so the peaks are symmetric. These values have no error bar of their own. With the force constants interpolated between the supercell's own wave vectors, S3 has imaginary modes down to 0.60i THz, which are left out of any sum that meets them. At q = (−1/6, 0, 1/6) in the conventional cell's reciprocal axes, interpolation gives 0.60i THz, and a supercell that holds that wave vector gives 0.41 THz. So that mode is an artefact of the interpolation. False softness tends to overstate the atoms' thermal motion, and makes other values that hang on the lowest modes less sure. For Ba in S3 44% of the rms force isn't harmonic at 600 K, so that element's motion is rough from there. No separate long-range electric term is added to the phonons, so the splitting of longitudinal from transverse optical modes is missing at Γ and rough near it.

## Optical properties of Ba4SnW3O14 in polymorph S3

It is one ordered structure, in space group Cm.

#### Set-up

The cell has 44 atoms, and these vectors in Å, which fix the axes x, y and z and all fractional coordinates: a₁ = (7.1779, -0.0035, 0.0005); a₂ = (-2.1596, 6.8454, 0.0017); a₃ = (-2.4570, -3.3535, 13.6762). The ground state is that of r²SCAN+rVV10 in VASP, at 600 eV on a 3×3×2 mesh, with 360 valence electrons.

```
       N       E                     dE             d eps       ncg     rms          rms(c)
DAV:   1    -0.869713182248E+03   -0.86971E+03   -0.13844E+01  8024   0.202E+01    0.102E+02
DAV:   2    -0.869547778862E+03    0.16540E+00   -0.11020E+00  8712   0.934E+00    0.608E+01
DAV:   3    -0.869535948887E+03    0.11830E-01   -0.40121E-01  8024   0.473E+00    0.488E+00
DAV:   4    -0.869528801431E+03    0.71475E-02   -0.68123E-02  8680   0.210E+00    0.578E-01
DAV:   5    -0.869526694330E+03    0.21071E-02   -0.13722E-02  8704   0.880E-01    0.445E-01
DAV:   6    -0.869526553721E+03    0.14061E-03   -0.35655E-03  8488   0.345E-01    0.227E-01
DAV:   7    -0.869526467156E+03    0.86565E-04   -0.99183E-04  7808   0.250E-01    0.666E-02
DAV:   8    -0.869526458807E+03    0.83492E-05   -0.31868E-04  6952   0.103E-01    0.784E-02
DAV:   9    -0.869526438394E+03    0.20413E-04   -0.18546E-05  3640   0.592E-02    0.458E-02
DAV:  10    -0.869526433073E+03    0.53213E-05   -0.11068E-05  3504   0.593E-02
   1 F= -.86952643E+03 E0= -.86952643E+03  d E =-.169990E-11
```

Its density was then held while many empty bands were found on other meshes. ε₂ is the sum of the squared dipoles of all the vertical transitions at each energy, integrated by tetrahedra, and ε₁ follows from it by the Kramers–Kronig relation. This treats electrons and holes as independent, so it has no excitons, no local fields and no transitions that need a phonon. These are the optical run's main settings.

```
ENCUT = 600
NBANDS = 375
ISMEAR = -5
SIGMA = 0.03
METAGGA = R2SCAN
LUSE_VDW = True
BPARAM = 11.95
CPARAM = 0.0093
ICHARG = 11
LOPTICS = True
OMEGAMAX = 120
NEDOS = 12001
CSHIFT = 1e-06
```

#### Convergence

On the 2×2×2 mesh VASP's real part begins with the static tensor:

```
  frequency dependent      REAL DIELECTRIC FUNCTION (independent particle, no local field effects) density-density
     E(ev)        X           Y           Z          XY          YZ          ZX
    0.000000    4.866782    4.743567    4.542088   -0.194735    0.023377    0.017240
```

On the 3×3×2 mesh VASP's real part begins with the static tensor:

```
  frequency dependent      REAL DIELECTRIC FUNCTION (independent particle, no local field effects) density-density
     E(ev)        X           Y           Z          XY          YZ          ZX
    0.000000    4.857906    4.731460    4.560676   -0.199757    0.023158    0.017347
```

| Mesh | Distinct points | Bands | Complete to (eV) | Least direct gap (eV) | ε₁(0) along x | Along y | Along z | Mean |
| --- | --- | --- | --- | --- | --- | --- | --- | --- |
| 2×2×2 | 8 | 376 | 18.93 | 2.996 | 4.867 | 4.744 | 4.542 | 4.717 |
| 3×3×2 | 10 | 384 | 19.29 | 2.996 | 4.858 | 4.731 | 4.561 | 4.717 |

A run is complete up to its top band's lowest level, measured from the valence top. VASP rounds the number of bands up to suit its processors, so two meshes can have unlike numbers. The finer mesh is the one used from here on. As a check, the static limit was also summed directly from the dipoles at the mesh's points, as ε = 1 + (8π e²/V) Σ w r²/ΔE, where r² is the squared dipole as a mean over x, y and z, with e² = 14.400 eV Å, V = 671.93 Å³ and w each point's weight with its spins. That gives 4.719, against 4.717 from VASP. Up to 16 eV, where both runs are complete, this sum is 4.264 on the coarser mesh and 4.247 on the finer. The table shows how this sum and the oscillator strengths build up with the transitions' energy.

| Up to (eV) | ε₁(0) so far | Electrons' worth of strength |
| --- | --- | --- |
| 3 | 1.000 | 0.00 |
| 4 | 1.247 | 1.58 |
| 5 | 1.678 | 6.12 |
| 6 | 2.482 | 17.88 |
| 7 | 2.800 | 24.27 |
| 8 | 3.016 | 30.24 |
| 9 | 3.304 | 40.43 |
| 10 | 3.570 | 52.13 |
| 12 | 3.954 | 74.29 |
| 14 | 4.149 | 89.98 |
| 16 | 4.247 | 100.69 |
| 18 | 4.360 | 116.85 |
| 20 | 4.562 | 152.33 |
| 22 | 4.641 | 168.96 |
| 24 | 4.670 | 176.31 |
| 26 | 4.680 | 179.35 |
| 28 | 4.686 | 181.55 |
| 30 | 4.690 | 183.21 |
| all | 4.719 | 211.39 |

A complete set of bands would give about the cell's 360 electrons, so 149 are missing, all in transitions above 19.29 eV. One electron's strength at the energy ΔE adds (4π e² ħ²/mV)/ΔE² = 2.05 eV²/ΔE² to the static permittivity. So the permittivity here is too low, by at most 149 × 2.05/19.29² = 0.82, and by less as far as those transitions lie higher.

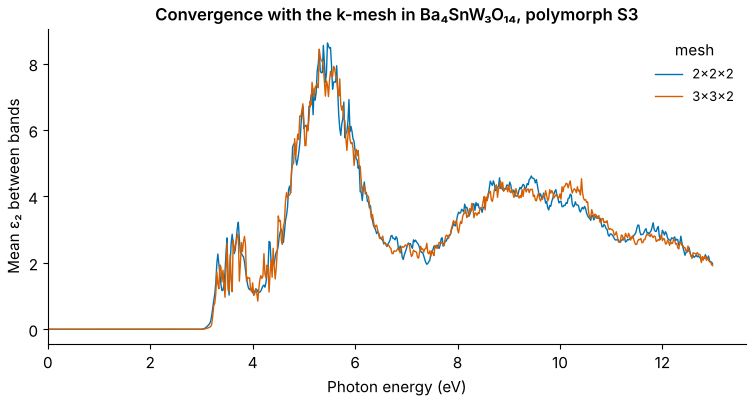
The mean ε₂ of transitions between bands on each k-mesh, as calculated, with no shift and no further smoothing.

#### The gap

The band edges were sought on the finer mesh and in a further run at the held density, at Γ and at the band edges' own points. These are VASP's levels in eV round the gap, where the edges and the least direct gap lie.

```
 k-point     1 :       0.0000    0.0000    0.0000
  band No.  band energies     occupation
    179       4.2010      2.00000
    180       4.5332      2.00000
    181       7.5296      0.00000
    182       7.7090      0.00000
```

So r²SCAN+rVV10 has the valence top at Γ and the conduction bottom at Γ, and its gap is 7.5296 − 4.5332 = 2.996 eV. The least direct gap is 2.996 eV, at Γ.

A semilocal functional tends to make gaps too narrow, so the levels were calculated again in the hybrid HSE06. A gap needs fewer k-points than a spectrum does. It was run at 500 eV on a 3×3×1 mesh, with the band edges' own points added at no weight where the mesh lacks them. r²SCAN was run first with the same settings and no rVV10, to give the starting orbitals and a gap to compare with.

```
 k-point     1 :       0.0000    0.0000    0.0000
  band No.  band energies     occupation
    179       4.2264      2.00000
    180       4.5545      2.00000
    181       7.5585      0.00000
    182       7.7367      0.00000
```

Its gap is 7.5585 − 4.5545 = 3.004 eV, and its least direct gap among these few points 3.004 eV. The hybrid then took these settings and cycles.

```
ENCUT = 500
NBANDS = 208
GGA = PE
LHFCALC = True
HFSCREEN = 0.20787
PRECFOCK = Fast
```

```
       N       E                     dE             d eps       ncg     rms          rms(c)
DAV:   1    -0.446693898413E+03   -0.44669E+03   -0.12214E+01  3056   0.138E+01    0.132E+02
DAV:   2    -0.446760807523E+03   -0.66909E-01   -0.81452E-01  4048   0.483E+00    0.145E+02
DAV:   3    -0.446716839173E+03    0.43968E-01   -0.96647E-02  3744   0.130E+00    0.120E+02
DAV:   4    -0.446708961876E+03    0.78773E-02   -0.35041E-02  3792   0.681E-01    0.933E+01
DAV:   5    -0.446707019615E+03    0.19423E-02   -0.78084E-03  2976   0.383E-01    0.700E+01
DAV:   6    -0.446706101762E+03    0.91785E-03   -0.19529E-03  1664   0.296E-01    0.525E+01
DAV:   7    -0.446705896448E+03    0.20531E-03   -0.20959E-03  1696   0.340E-01
   1 F= -.44670590E+03 E0= -.44670590E+03  d E =-.109136E-20
```

These are its levels at every point that was run.

```
 k-point     1 :       0.0000    0.0000    0.0000
  band No.  band energies     occupation
    179       3.7960      2.00000
    180       4.1367      2.00000
    181       7.8375      0.00000
    182       8.0196      0.00000
 k-point     2 :       0.3333    0.0000    0.0000
  band No.  band energies     occupation
    179       3.9261      2.00000
    180       4.0897      2.00000
    181       8.0562      0.00000
    182       8.1440      0.00000
 k-point     3 :       0.0000    0.3333    0.0000
  band No.  band energies     occupation
    179       3.9260      2.00000
    180       4.0899      2.00000
    181       8.0558      0.00000
    182       8.1440      0.00000
 k-point     4 :       0.3333    0.3333    0.0000
  band No.  band energies     occupation
    179       3.9693      2.00000
    180       4.0837      2.00000
    181       8.0115      0.00000
    182       8.0793      0.00000
 k-point     5 :      -0.3333    0.3333    0.0000
  band No.  band energies     occupation
    179       4.0191      2.00000
    180       4.0644      2.00000
    181       8.0883      0.00000
    182       8.1780      0.00000
```

The valence top lies at Γ and the conduction bottom at Γ, so the gap is 7.8375 − 4.1367 = 3.701 eV. Among these points the least direct gap is 3.701 eV, at Γ. At the same settings the hybrid thus changes the gap by +0.697 eV. Those settings, with no rVV10, a lower cutoff and fewer points, take the gap from r²SCAN+rVV10's 2.996 to 3.004 eV, which no error bar here covers. Against the gap of the spectrum's own bands, HSE06's lies 3.7008 − 2.9964 = 0.7044 eV higher. Moving all their empty levels up by that puts their least direct gap at 2.996 + 0.704 = 3.70 eV.

For an error bar both were run again on a 2×2×1 mesh. First r²SCAN, then HSE06:

```
 k-point     1 :       0.0000    0.0000    0.0000
  band No.  band energies     occupation
    179       4.2273      2.00000
    180       4.5552      2.00000
    181       7.5578      0.00000
    182       7.7361      0.00000
```

```
 k-point     1 :       0.0000    0.0000    0.0000
  band No.  band energies     occupation
    179       3.7959      2.00000
    180       4.1364      2.00000
    181       7.8352      0.00000
    182       8.0173      0.00000
```

Here the gaps are 7.5578 − 4.5552 = 3.003 eV and 7.8352 − 4.1364 = 3.699 eV, so the hybrid's change is +0.696 eV. HSE06's gaps on the two meshes differ by |3.7008 − 3.6988| = 0.0020 eV.

Heavy atoms' orbitals make up part of the band edges, so r²SCAN was also run with spinors and spin–orbit coupling, self-consistently on a 2×2×1 mesh with the band edges' own points added. These are the edges without the coupling, and then with it, where each level holds one electron.

```
 k-point     1 :       0.0000    0.0000    0.0000
  band No.  band energies     occupation
    179       4.2272      2.00000
    180       4.5551      2.00000
    181       7.5580      0.00000
    182       7.7363      0.00000
```

```
 k-point     1 :       0.0000    0.0000    0.0000
  band No.  band energies     occupation
    357       4.2260      1.00000
    358       4.2260      1.00000
    359       4.5557      1.00000
    360       4.5557      1.00000
    361       7.4799      0.00000
    362       7.4799      0.00000
    363       7.6484      0.00000
    364       7.6484      0.00000
```

The gap goes from 7.5580 − 4.5551 = 3.003 eV to 7.4799 − 4.5557 = 2.924 eV, a change of -0.079 eV. Added to HSE06's gap, that gives 3.62 eV. The spectrum below leaves the coupling out.

#### Which transitions are allowed

A transition's oscillator strength along an axis is f = ΔE |r|² / (ħ²/2m), with r the dipole between its two states, read from VASP's file WAVEDER. It is added up over degenerate levels, for one spin. ħ²/2m is 3.810 eV Å². Here and below, physical constants are CODATA's. V1 is the highest filled band and C1 the lowest empty one. Here a transition counts as allowed if f reaches 0.05 along some axis, as forbidden if it stays under 0.001, and as weak in between. These are the lowest at the points of the further run, among those from at most the 11 highest filled bands to at most the 7 lowest empty ones, with r²SCAN+rVV10's own energies.

At Γ:

| ΔE (eV) | From | To | r² along x, y, z (Å²) | f along x | f along y | f along z | Kind |
| --- | --- | --- | --- | --- | --- | --- | --- |
| 2.996 | V1 (O p 60%, Sn s 16% and Sn p 11%) | C1 (W d 70% and O p 19%) | 0.0003, 0.0006, 0.0005 | 0.0002 | 0.0005 | 0.0004 | forbidden |
| 3.176 | V1 (O p 60%, Sn s 16% and Sn p 11%) | C2 (W d 67% and O p 23%) | 0.0003, 0.0004, 0.0110 | 0.0002 | 0.0004 | 0.0091 | weak |
| 3.329 | V2 (O p 59%, Sn s 15% and Sn p 13%) | C1 (W d 70% and O p 19%) | 0.0025, 0.0046, 0.0284 | 0.0022 | 0.0040 | 0.0248 | weak |
| 3.398 | V1 (O p 60%, Sn s 16% and Sn p 11%) | C3 (W d 68% and O p 26%) | 0.0356, 0.0142, 0.0000 | 0.0317 | 0.0127 | 0.0000 | weak |
| 3.426 | V1 (O p 60%, Sn s 16% and Sn p 11%) | C4 (W d 65% and O p 27%) | 0.1559, 0.3004, 0.0031 | 0.1402 | 0.2701 | 0.0028 | allowed |
| 3.504 | V1 (O p 60%, Sn s 16% and Sn p 11%) | C5 (W d 63% and O p 28%) | 0.0208, 0.0115, 0.0000 | 0.0191 | 0.0106 | 0.0000 | weak |
| 3.508 | V2 (O p 59%, Sn s 15% and Sn p 13%) | C2 (W d 67% and O p 23%) | 0.0008, 0.0016, 0.0000 | 0.0007 | 0.0015 | 0.0000 | weak |
| 3.544 | V1 (O p 60%, Sn s 16% and Sn p 11%) | C6 (W d 65% and O p 28%) | 0.0011, 0.0019, 0.0319 | 0.0010 | 0.0018 | 0.0297 | weak |
| 3.689 | V1 (O p 60%, Sn s 16% and Sn p 11%) | C7 (W d 65% and O p 25%) | 0.0860, 0.1609, 0.0305 | 0.0832 | 0.1558 | 0.0295 | allowed |
| 3.712 | V3 (O p 97%) | C1 (W d 70% and O p 19%) | 0.0022, 0.0012, 0.0000 | 0.0021 | 0.0011 | 0.0000 | weak |
| 3.731 | V2 (O p 59%, Sn s 15% and Sn p 13%) | C3 (W d 68% and O p 26%) | 0.0836, 0.0400, 0.0001 | 0.0819 | 0.0392 | 0.0001 | allowed |
| 3.758 | V2 (O p 59%, Sn s 15% and Sn p 13%) | C4 (W d 65% and O p 27%) | 0.0522, 0.1065, 0.0935 | 0.0515 | 0.1050 | 0.0923 | allowed |

The lowest transition, at Γ, goes from O p 60%, Sn s 16% and Sn p 11% to W d 70% and O p 19%. It is forbidden. The lowest allowed one at the points listed lies 0.430 eV higher, at Γ.

#### The spectrum

These are rows of VASP's imaginary part, every 0.1 eV and then every 0.5, on the 3×3×2 mesh, from just under the gap, before any shift.

```
  frequency dependent IMAGINARY DIELECTRIC FUNCTION (independent particle, no local field effects) density-density
     E(ev)      X         Y         Z        XY        YZ        ZX
    2.700000    0.000000    0.000000    0.000000    0.000000    0.000000    0.000000
    2.800000    0.000000    0.000000    0.000000    0.000000    0.000000    0.000000
    2.900000    0.000000    0.000000    0.000000    0.000000    0.000000    0.000000
    3.000000    0.000031    0.000036    0.000026    0.000006   -0.000007   -0.000005
    3.100000    0.025297    0.028707    0.020841    0.004715   -0.005988   -0.004165
    3.200000    0.151113    0.152219    0.098403   -0.000411   -0.030471   -0.021329
    3.300000    2.381797    2.104036    0.672497   -0.467910   -0.523055   -0.371146
    3.400000    1.965420    1.181193    0.502086   -1.214388   -0.074785   -0.052772
    3.500000    3.015041    2.351305    3.817679   -1.056689    0.192499    0.083451
    3.600000    1.199559    1.143707    0.604624   -0.068714   -0.056738   -0.036239
    3.700000    2.571764    3.845371    2.233456    1.977980   -1.050059   -0.769772
    3.800000    2.377982    3.292310    0.986317    1.704097    0.326443    0.274231
    3.900000    1.633347    2.392343    0.795501    1.223506    0.286220    0.215432
    4.000000    2.130550    2.251833    0.460512    0.217091    0.054617    0.036049
    4.100000    0.809385    0.782509    0.782114   -0.038014   -0.022492   -0.015096
    4.200000    1.243551    1.217052    2.323184   -0.040445    0.080365    0.055376
    4.300000    1.329737    1.499795    2.372628    0.261311   -0.270124   -0.171856
    4.400000    2.835427    2.443722    2.549895   -0.568441   -0.086054   -0.058491
    4.500000    4.970984    3.100249    3.593075   -3.047231    0.350893    0.174200
    4.600000    3.677755    2.655714    3.078374   -1.614436    0.291791    0.220725
    4.700000    5.361804    3.813484    3.078705   -2.469883    0.311530    0.226338
    4.800000    5.482592    4.485542    5.038595   -1.595467   -0.109502   -0.075938
    4.900000    6.941326    5.340821    4.594783   -2.525213    0.009277    0.037045
    5.000000    6.816327    6.056746    6.401617   -1.216306   -0.380748   -0.285547
    5.100000    6.600065    5.713079    6.624264   -1.431385   -0.315223   -0.224813
    5.200000    6.896288    6.421837    7.911221   -0.672294   -0.038814   -0.022504
    5.300000    8.081598    7.631996   10.276366   -0.821687   -0.214860   -0.162991
    5.400000    6.738280    6.463182    8.535755   -0.371383    0.558816    0.384794
    5.500000    8.001132    7.546678    7.674632   -0.667997   -0.107950   -0.073984
    5.600000    8.051460    7.511254    7.666440   -1.030896   -0.078688   -0.000531
    5.700000    8.500390    7.877899    6.888797   -1.001521   -0.246941   -0.215838
    5.800000    6.549171    6.008484    7.177707   -0.783385    0.932571    0.702660
    5.900000    6.035779    5.404307    5.901630   -0.956764    0.629036    0.417596
    6.000000    5.248245    4.974536    5.734420   -0.426099    0.706671    0.522549
    6.100000    5.127623    4.689697    5.090963   -0.708126    0.660685    0.473449
    6.200000    4.505553    4.359886    3.660083   -0.217719    0.241300    0.173632
    6.300000    3.803384    3.436938    3.397373   -0.603219    0.182635    0.126854
    6.400000    3.271548    3.189046    2.767551   -0.128398    0.132405    0.095300
    6.500000    2.938443    3.033245    2.178589    0.153573    0.231848    0.162080
    6.600000    2.773860    3.011686    2.024761    0.400252    0.221952    0.163428
    6.700000    2.782415    2.796117    1.830913    0.024643    0.197115    0.143901
    6.800000    2.598547    2.744094    1.700625    0.219415    0.162719    0.114774
    6.900000    2.527972    2.913875    1.766514    0.617063    0.100154    0.081708
    7.000000    2.571133    2.897146    2.061975    0.528680    0.007979    0.009719
    7.100000    2.224726    2.438200    1.898531    0.332778   -0.125250   -0.093175
    7.200000    2.283153    2.531226    2.188448    0.388508   -0.074624   -0.061795
    7.300000    2.409658    2.526296    2.257786    0.193083   -0.158706   -0.115128
    7.400000    2.468726    2.734292    3.037227    0.464042   -0.432012   -0.314579
    7.500000    2.269727    2.602445    2.312652    0.531998   -0.127433   -0.095120
    7.600000    2.354350    2.672716    2.315815    0.518043   -0.095167   -0.071932
    7.700000    2.609561    2.937856    2.286933    0.524009    0.008088    0.001877
    7.800000    3.023874    3.250285    2.396810    0.333403   -0.017570   -0.013125
    7.900000    3.255931    3.265198    2.990819    0.003450    0.085726    0.066523
    8.000000    3.015973    3.060746    2.814772    0.076334    0.104270    0.070178
    8.100000    3.311165    3.528475    3.229368    0.366541    0.082506    0.065066
    8.200000    3.582120    3.748555    2.886574    0.257622    0.007700    0.008388
    8.300000    3.869825    3.928635    3.273394    0.077099    0.172242    0.132893
    8.400000    3.612785    3.440419    3.441792   -0.270043    0.098115    0.076232
    8.500000    3.586992    3.673623    3.820504    0.134963    0.172776    0.130751
    8.600000    4.109907    4.312355    3.930205    0.281093    0.164833    0.127921
    8.700000    4.095443    4.308328    3.525862    0.318814   -0.121977   -0.084019
    8.800000    4.514308    4.721325    3.975433    0.335756    0.070403    0.041383
    8.900000    4.256950    4.440090    3.668883    0.292438    0.211338    0.151097
    9.000000    4.153586    4.270900    4.654017    0.200503    0.057431    0.047257
    9.100000    4.057181    4.053764    3.957107   -0.053242    0.005773    0.005966
    9.200000    3.874330    3.963746    3.871322    0.139094    0.216602    0.145290
    9.300000    4.558567    4.390553    4.121948   -0.302472    0.171057    0.131770
    9.400000    4.063835    3.969430    4.188512   -0.136907   -0.011371   -0.012738
    9.500000    4.185066    3.849097    4.339800   -0.513912    0.156677    0.122202
    9.600000    3.827426    3.674743    4.291823   -0.251051    0.125612    0.097265
    9.700000    3.927061    3.662687    4.220041   -0.380596    0.177515    0.128374
    9.800000    4.172333    4.093566    4.372685   -0.173705    0.138430    0.101204
    9.900000    4.092948    3.897268    4.105260   -0.276643    0.108090    0.079607
   10.000000    4.136808    3.992819    4.107252   -0.237203    0.080128    0.072950
   10.100000    4.323601    4.217713    4.335640   -0.167133    0.223314    0.157502
   10.200000    4.487301    4.379961    4.690112   -0.152884   -0.067093   -0.051518
   10.300000    4.157612    4.227807    4.009711    0.110563   -0.106234   -0.089880
   10.400000    4.193783    4.073106    3.935924   -0.196205    0.212572    0.156614
   10.500000    4.158466    4.149549    3.671446    0.011410    0.179078    0.137416
   10.600000    3.422069    3.346075    3.201872   -0.136393   -0.017491   -0.019767
   10.700000    3.476362    3.576089    3.092844    0.134552    0.045693    0.038547
   10.800000    3.146502    3.166278    3.229387    0.024920    0.003240    0.003518
   10.900000    3.189196    3.289112    3.181994    0.148841   -0.203645   -0.149141
   11.000000    2.969032    2.916355    2.982303   -0.057862    0.056573    0.051994
   11.100000    2.988101    2.851405    2.908761   -0.211821   -0.048341   -0.033962
   11.200000    2.969899    2.852284    2.686172   -0.189241   -0.001947   -0.001263
   11.300000    2.779084    2.655492    2.977645   -0.207801    0.006309   -0.006435
   11.400000    2.803529    2.638113    2.858232   -0.265438    0.065870    0.047941
   11.500000    2.510899    2.329287    2.747792   -0.305876   -0.059003   -0.044080
   11.600000    2.610855    2.399221    2.850202   -0.316698    0.059647    0.046947
   11.700000    2.983082    2.710556    2.985506   -0.429359   -0.019666   -0.016173
   11.800000    2.686031    2.527752    3.024337   -0.281443   -0.033877   -0.024006
   11.900000    2.814890    2.584921    2.614199   -0.354879   -0.020572   -0.024721
   12.000000    2.609099    2.446187    2.745504   -0.256431    0.107975    0.069462
   12.100000    2.891937    2.669331    2.493662   -0.342185   -0.043659   -0.031076
   12.200000    2.748533    2.520332    2.459471   -0.352310   -0.015708   -0.014936
   12.300000    2.525040    2.377088    2.351712   -0.228126    0.050905    0.039891
   12.400000    2.717512    2.566437    2.376365   -0.233517   -0.022133   -0.013457
   12.500000    2.745292    2.527859    2.278874   -0.343993   -0.023966   -0.015137
   12.600000    2.401290    2.260958    2.341195   -0.217784   -0.051577   -0.038036
   12.700000    2.252440    2.233620    2.207887   -0.022136    0.104441    0.074094
   12.800000    2.092900    2.069018    1.971075   -0.044645   -0.026549   -0.022025
   12.900000    2.072307    1.999355    2.066187   -0.112827   -0.051471   -0.030419
   13.000000    2.100702    2.046382    2.044426   -0.077755    0.116326    0.076916
   13.500000    1.835465    1.762126    1.562637   -0.094220    0.028234    0.020539
   14.000000    1.300496    1.423527    1.437378    0.201278   -0.009225   -0.008470
   14.500000    1.367272    1.413265    1.142432    0.073030    0.005113    0.002876
   15.000000    1.117466    1.190751    1.014179    0.118261   -0.025005   -0.019216
   15.500000    0.925828    0.955025    0.909076    0.048958   -0.015802   -0.011188
   16.000000    1.034972    1.051642    1.095537    0.027865   -0.044861   -0.034300
   16.500000    1.099079    1.151969    1.201653    0.080527   -0.058390   -0.042398
   17.000000    1.419881    1.488473    0.959772    0.100973   -0.000038   -0.001957
   17.500000    2.120013    2.496352    1.422295    0.575876   -0.047898   -0.029440
   18.000000    2.840976    2.889431    3.006814    0.073262   -0.306467   -0.219610
   18.500000    2.921012    2.737502    3.732689   -0.283363   -0.272072   -0.200522
   19.000000    3.269003    3.018312    3.417927   -0.417488    0.338405    0.257738
```

Every transition under 30 eV was moved up by the 0.704 eV that brings the gap to HSE06's, with its dipole kept, and ε₁ was found again. That takes the mean static permittivity from 4.72 to 4.38, with principal values from 4.23 to 4.63.

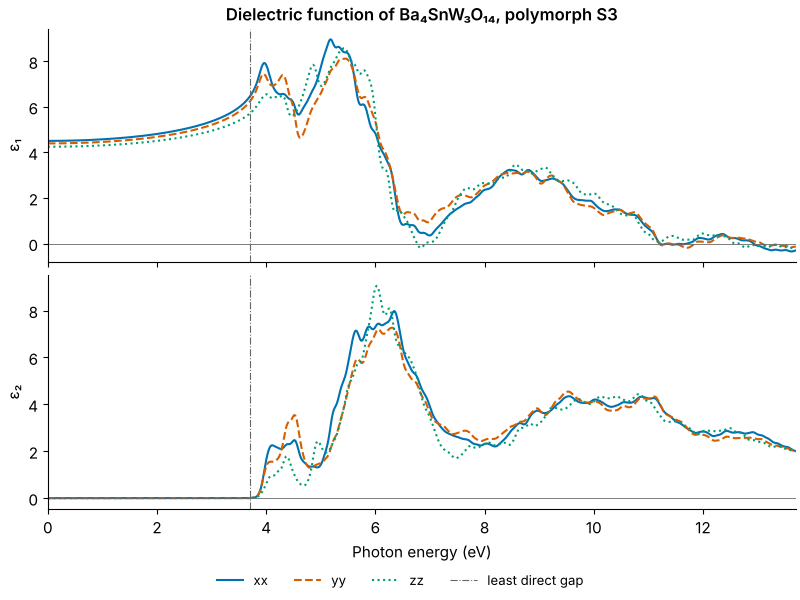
The real (top) and imaginary (bottom) diagonal parts of the dielectric tensor from independent transitions in r²SCAN+rVV10, moved up by 0.70 eV to HSE06's gap, smoothed by 0.05 eV.

The table gives the tensor that results, in the axes above, each value as a mean over 0.02 eV. The complex index is n + ik = √ε, the absorption coefficient is α = 4πk/λ, and the reflectance face on is |(√ε − 1)/(√ε + 1)|². In the table n, k and α are those of the mean of the tensor's diagonal, and R is the mean over its three principal polarisations.

| Energy (eV) | ε₁ xx | ε₁ yy | ε₁ zz | ε₁ xy | ε₁ xz | ε₁ yz | ε₂ xx | ε₂ yy | ε₂ zz | ε₂ xy | ε₂ xz | ε₂ yz | n | k | α (1/µm) | R (%) |
| --- | --- | --- | --- | --- | --- | --- | --- | --- | --- | --- | --- | --- | --- | --- | --- | --- |
| 0.0 | 4.51 | 4.40 | 4.25 | -0.18 | 0.02 | 0.02 | 0.00 | 0.00 | 0.00 | 0.00 | 0.00 | 0.00 | 2.094 | 0.000 | 0.00 | 12.5 |
| 0.5 | 4.52 | 4.41 | 4.26 | -0.18 | 0.02 | 0.02 | 0.00 | 0.00 | 0.00 | 0.00 | 0.00 | 0.00 | 2.098 | 0.000 | 0.00 | 12.5 |
| 1.0 | 4.58 | 4.46 | 4.31 | -0.18 | 0.02 | 0.02 | 0.00 | 0.00 | 0.00 | 0.00 | 0.00 | 0.00 | 2.109 | 0.000 | 0.00 | 12.7 |
| 1.5 | 4.67 | 4.55 | 4.39 | -0.19 | 0.02 | 0.02 | 0.00 | 0.00 | 0.00 | 0.00 | 0.00 | 0.00 | 2.129 | 0.000 | 0.00 | 13.0 |
| 2.0 | 4.81 | 4.68 | 4.51 | -0.20 | 0.02 | 0.02 | 0.00 | 0.00 | 0.00 | 0.00 | 0.00 | 0.00 | 2.160 | 0.000 | 0.00 | 13.5 |
| 2.5 | 5.03 | 4.89 | 4.68 | -0.22 | 0.02 | 0.02 | 0.00 | 0.00 | 0.00 | 0.00 | 0.00 | 0.00 | 2.206 | 0.000 | 0.00 | 14.1 |
| 2.8 | 5.21 | 5.06 | 4.83 | -0.23 | 0.01 | 0.02 | 0.00 | 0.00 | 0.00 | 0.00 | 0.00 | 0.00 | 2.243 | 0.000 | 0.00 | 14.7 |
| 2.9 | 5.28 | 5.13 | 4.89 | -0.24 | 0.01 | 0.02 | 0.00 | 0.00 | 0.00 | 0.00 | 0.00 | 0.00 | 2.258 | 0.000 | 0.00 | 14.9 |
| 3.0 | 5.36 | 5.21 | 4.95 | -0.25 | 0.01 | 0.02 | 0.00 | 0.00 | 0.00 | 0.00 | 0.00 | 0.00 | 2.275 | 0.000 | 0.00 | 15.1 |
| 3.1 | 5.45 | 5.29 | 5.02 | -0.25 | 0.01 | 0.02 | 0.00 | 0.00 | 0.00 | 0.00 | 0.00 | 0.00 | 2.293 | 0.000 | 0.00 | 15.4 |
| 3.2 | 5.56 | 5.39 | 5.10 | -0.26 | 0.01 | 0.01 | 0.00 | 0.00 | 0.00 | 0.00 | 0.00 | 0.00 | 2.313 | 0.000 | 0.00 | 15.7 |
| 3.3 | 5.67 | 5.50 | 5.18 | -0.27 | 0.01 | 0.01 | 0.00 | 0.00 | 0.00 | 0.00 | 0.00 | 0.00 | 2.335 | 0.000 | 0.00 | 16.0 |
| 3.4 | 5.81 | 5.63 | 5.28 | -0.28 | 0.01 | 0.01 | 0.00 | 0.00 | 0.00 | 0.00 | 0.00 | 0.00 | 2.361 | 0.000 | 0.00 | 16.4 |
| 3.5 | 5.97 | 5.78 | 5.39 | -0.30 | 0.00 | 0.00 | 0.00 | 0.00 | 0.00 | 0.00 | 0.00 | 0.00 | 2.391 | 0.000 | 0.00 | 16.8 |
| 3.6 | 6.17 | 5.97 | 5.53 | -0.32 | 0.00 | -0.01 | 0.00 | 0.00 | 0.00 | 0.00 | 0.00 | 0.00 | 2.427 | 0.000 | 0.00 | 17.3 |
| 3.7 | 6.44 | 6.22 | 5.70 | -0.35 | -0.01 | -0.02 | 0.00 | 0.00 | 0.00 | 0.00 | 0.00 | 0.00 | 2.474 | 0.000 | 0.00 | 18.0 |
| 3.8 | 6.84 | 6.59 | 5.94 | -0.39 | -0.03 | -0.05 | 0.02 | 0.03 | 0.02 | 0.00 | 0.00 | -0.01 | 2.541 | 0.005 | 0.18 | 18.9 |
| 3.9 | 7.67 | 7.35 | 6.34 | -0.52 | -0.11 | -0.16 | 0.15 | 0.15 | 0.10 | 0.00 | -0.02 | -0.03 | 2.668 | 0.025 | 0.99 | 20.6 |
| 4.0 | 8.08 | 7.38 | 6.58 | -1.09 | 0.06 | 0.08 | 2.18 | 1.95 | 0.62 | -0.39 | -0.35 | -0.49 | 2.726 | 0.290 | 11.77 | 21.9 |
| 4.1 | 7.04 | 6.86 | 5.98 | -0.26 | 0.11 | 0.16 | 2.27 | 1.41 | 0.89 | -1.33 | -0.05 | -0.08 | 2.590 | 0.294 | 12.22 | 20.4 |
| 4.2 | 6.49 | 6.76 | 6.55 | 0.43 | 0.00 | 0.00 | 2.80 | 2.11 | 2.38 | -1.11 | 0.02 | 0.07 | 2.611 | 0.466 | 19.82 | 21.5 |
| 4.3 | 6.70 | 7.64 | 6.89 | 1.50 | -0.21 | -0.26 | 1.43 | 1.39 | 0.82 | -0.05 | 0.01 | 0.00 | 2.670 | 0.227 | 9.91 | 20.8 |
| 4.4 | 6.36 | 6.72 | 5.84 | 0.61 | -0.17 | -0.24 | 2.52 | 3.76 | 2.15 | 1.93 | -0.70 | -0.96 | 2.570 | 0.547 | 24.37 | 21.3 |
| 4.5 | 6.39 | 6.36 | 5.56 | -0.21 | 0.39 | 0.59 | 2.54 | 3.54 | 1.12 | 1.83 | 0.21 | 0.23 | 2.516 | 0.477 | 21.74 | 20.6 |
| 4.6 | 5.51 | 4.50 | 6.12 | -1.57 | 0.23 | 0.30 | 1.58 | 2.35 | 0.69 | 1.23 | 0.20 | 0.26 | 2.341 | 0.329 | 15.36 | 18.3 |
| 4.7 | 6.09 | 4.92 | 6.72 | -1.86 | -0.01 | -0.01 | 1.76 | 1.82 | 0.45 | 0.12 | 0.05 | 0.07 | 2.446 | 0.274 | 13.06 | 18.2 |
| 4.8 | 6.52 | 5.69 | 7.55 | -1.32 | -0.06 | -0.08 | 0.97 | 0.94 | 0.79 | -0.03 | 0.00 | 0.00 | 2.573 | 0.175 | 8.52 | 19.3 |
| 4.9 | 7.03 | 6.31 | 8.05 | -1.14 | 0.00 | 0.00 | 1.22 | 1.23 | 2.30 | 0.01 | 0.02 | 0.03 | 2.686 | 0.294 | 14.62 | 21.3 |
| 5.0 | 7.60 | 6.32 | 6.52 | -2.02 | 0.17 | 0.23 | 1.35 | 1.54 | 2.67 | 0.31 | -0.24 | -0.33 | 2.634 | 0.352 | 17.86 | 20.9 |
| 5.1 | 8.45 | 6.99 | 7.39 | -2.28 | 0.23 | 0.32 | 2.49 | 2.15 | 2.10 | -0.50 | -0.04 | -0.06 | 2.788 | 0.403 | 20.84 | 22.7 |
| 5.2 | 9.51 | 7.97 | 8.19 | -2.43 | 0.19 | 0.27 | 4.16 | 2.66 | 2.71 | -2.41 | 0.11 | 0.21 | 2.974 | 0.534 | 28.16 | 25.4 |
| 5.3 | 8.91 | 8.12 | 8.29 | -1.26 | 0.09 | 0.12 | 3.56 | 2.51 | 2.85 | -1.66 | 0.17 | 0.24 | 2.948 | 0.504 | 27.08 | 25.5 |
| 5.4 | 8.34 | 8.06 | 8.21 | -0.46 | -0.07 | -0.10 | 5.11 | 3.71 | 3.28 | -2.25 | 0.23 | 0.32 | 2.944 | 0.685 | 37.48 | 26.7 |
| 5.5 | 8.64 | 8.27 | 8.26 | -0.58 | -0.11 | -0.18 | 5.48 | 4.49 | 5.01 | -1.57 | -0.05 | -0.08 | 3.012 | 0.829 | 46.21 | 28.2 |
| 5.6 | 7.90 | 7.77 | 7.74 | -0.23 | -0.01 | -0.01 | 6.94 | 5.42 | 4.89 | -2.43 | 0.12 | 0.13 | 2.958 | 0.972 | 55.17 | 28.8 |
| 5.7 | 5.59 | 6.10 | 6.69 | 0.80 | -0.12 | -0.15 | 6.80 | 6.05 | 6.30 | -1.19 | -0.27 | -0.36 | 2.736 | 1.166 | 67.39 | 28.8 |
| 5.8 | 6.43 | 6.62 | 7.94 | 0.33 | 0.27 | 0.40 | 6.63 | 5.67 | 6.54 | -1.56 | -0.22 | -0.31 | 2.863 | 1.097 | 64.47 | 29.1 |
| 5.9 | 5.00 | 5.82 | 7.20 | 1.21 | 0.07 | 0.09 | 7.13 | 6.59 | 7.35 | -0.78 | -0.07 | -0.10 | 2.761 | 1.272 | 76.07 | 30.3 |
| 6.0 | 5.33 | 5.70 | 5.95 | 0.59 | 0.08 | 0.11 | 7.53 | 7.27 | 9.74 | -0.49 | -0.01 | -0.02 | 2.794 | 1.464 | 89.05 | 32.4 |
| 6.1 | 3.79 | 3.94 | 3.17 | 0.15 | 0.16 | 0.23 | 7.06 | 6.88 | 8.76 | -0.26 | 0.42 | 0.59 | 2.452 | 1.543 | 95.37 | 31.3 |
| 6.2 | 3.73 | 4.06 | 3.84 | 0.56 | -0.22 | -0.32 | 7.63 | 7.14 | 7.37 | -0.74 | -0.07 | -0.10 | 2.471 | 1.493 | 93.83 | 30.8 |
| 6.3 | 3.63 | 3.19 | 1.07 | -0.64 | 0.24 | 0.28 | 7.92 | 7.46 | 8.24 | -0.87 | -0.03 | -0.09 | 2.338 | 1.684 | 107.51 | 33.4 |
| 6.4 | 1.43 | 1.94 | 1.60 | 0.81 | 0.49 | 0.62 | 8.08 | 7.52 | 6.68 | -0.92 | -0.12 | -0.12 | 2.153 | 1.725 | 111.92 | 33.4 |
| 6.5 | 0.63 | 1.00 | 1.07 | 0.60 | 0.34 | 0.44 | 6.38 | 5.86 | 6.66 | -0.79 | 0.49 | 0.65 | 1.906 | 1.652 | 108.84 | 31.7 |
| 6.6 | 0.77 | 1.36 | 0.74 | 0.87 | 0.34 | 0.44 | 6.05 | 5.44 | 5.93 | -0.91 | 0.40 | 0.61 | 1.850 | 1.569 | 104.98 | 30.0 |
| 6.7 | 1.08 | 1.58 | 0.47 | 0.79 | 0.17 | 0.25 | 5.20 | 4.89 | 5.49 | -0.48 | 0.52 | 0.69 | 1.781 | 1.459 | 99.05 | 27.8 |
| 6.8 | 0.34 | 0.78 | -0.33 | 0.74 | -0.34 | -0.47 | 5.06 | 4.67 | 5.01 | -0.62 | 0.49 | 0.68 | 1.610 | 1.525 | 105.14 | 29.4 |
| 6.9 | 0.47 | 1.00 | 0.00 | 0.85 | -0.22 | -0.29 | 4.54 | 4.38 | 3.71 | -0.24 | 0.17 | 0.24 | 1.537 | 1.369 | 95.76 | 26.6 |
| 7.0 | 0.18 | 0.89 | -0.03 | 1.12 | -0.04 | -0.05 | 3.91 | 3.52 | 3.44 | -0.64 | 0.12 | 0.17 | 1.412 | 1.283 | 91.05 | 25.0 |
| 7.1 | 0.74 | 1.40 | 0.18 | 1.06 | -0.04 | -0.06 | 3.29 | 3.21 | 2.81 | -0.12 | 0.09 | 0.12 | 1.409 | 1.101 | 79.21 | 21.3 |
| 7.2 | 0.86 | 1.57 | 0.67 | 1.13 | -0.05 | -0.08 | 2.97 | 3.06 | 2.19 | 0.15 | 0.17 | 0.24 | 1.407 | 0.973 | 71.04 | 18.1 |
| 7.3 | 1.13 | 1.53 | 1.12 | 0.64 | -0.12 | -0.17 | 2.77 | 3.00 | 1.98 | 0.38 | 0.16 | 0.22 | 1.438 | 0.898 | 66.47 | 15.1 |
| 7.4 | 1.31 | 1.80 | 1.28 | 0.78 | -0.12 | -0.16 | 2.74 | 2.74 | 1.83 | 0.01 | 0.14 | 0.20 | 1.468 | 0.830 | 62.28 | 14.0 |
| 7.5 | 1.56 | 2.08 | 1.97 | 0.83 | -0.24 | -0.33 | 2.60 | 2.76 | 1.69 | 0.24 | 0.13 | 0.19 | 1.561 | 0.753 | 57.25 | 13.1 |
| 7.6 | 1.75 | 2.25 | 2.31 | 0.81 | -0.19 | -0.26 | 2.52 | 2.89 | 1.79 | 0.60 | 0.09 | 0.11 | 1.627 | 0.738 | 56.84 | 12.9 |
| 7.7 | 1.79 | 2.07 | 2.47 | 0.45 | -0.30 | -0.41 | 2.56 | 2.88 | 2.10 | 0.52 | 0.01 | 0.02 | 1.642 | 0.766 | 59.76 | 13.4 |
| 7.8 | 1.95 | 2.02 | 2.22 | 0.11 | -0.18 | -0.24 | 2.21 | 2.47 | 2.00 | 0.41 | -0.09 | -0.13 | 1.597 | 0.696 | 55.00 | 11.6 |
| 7.9 | 2.02 | 2.20 | 2.55 | 0.29 | -0.16 | -0.22 | 2.29 | 2.51 | 2.18 | 0.34 | -0.06 | -0.08 | 1.658 | 0.700 | 56.09 | 12.2 |
| 8.0 | 2.37 | 2.55 | 2.60 | 0.28 | -0.11 | -0.15 | 2.42 | 2.55 | 2.31 | 0.22 | -0.11 | -0.16 | 1.732 | 0.701 | 56.86 | 12.9 |
| 8.1 | 2.43 | 2.62 | 2.56 | 0.33 | -0.04 | -0.06 | 2.36 | 2.59 | 2.71 | 0.39 | -0.24 | -0.33 | 1.751 | 0.729 | 59.87 | 13.4 |
| 8.2 | 2.71 | 2.86 | 2.74 | 0.25 | 0.13 | 0.18 | 2.20 | 2.54 | 2.26 | 0.54 | -0.11 | -0.15 | 1.788 | 0.653 | 54.27 | 12.7 |
| 8.3 | 2.96 | 3.00 | 2.88 | 0.05 | 0.01 | 0.01 | 2.36 | 2.68 | 2.31 | 0.53 | -0.06 | -0.08 | 1.841 | 0.666 | 56.01 | 13.5 |
| 8.4 | 3.16 | 3.08 | 2.81 | -0.13 | 0.05 | 0.08 | 2.60 | 2.92 | 2.33 | 0.51 | 0.00 | 0.00 | 1.873 | 0.699 | 59.50 | 14.4 |
| 8.5 | 3.15 | 2.98 | 3.31 | -0.29 | 0.11 | 0.15 | 2.98 | 3.19 | 2.31 | 0.32 | -0.06 | -0.08 | 1.921 | 0.735 | 63.34 | 15.5 |
| 8.6 | 3.25 | 3.20 | 3.54 | -0.08 | 0.10 | 0.13 | 3.20 | 3.22 | 2.91 | 0.01 | 0.06 | 0.08 | 1.987 | 0.783 | 68.25 | 16.7 |
| 8.7 | 2.80 | 2.89 | 3.10 | 0.14 | 0.05 | 0.07 | 3.11 | 3.18 | 2.91 | 0.11 | 0.06 | 0.09 | 1.893 | 0.809 | 71.36 | 16.1 |
| 8.8 | 3.39 | 3.21 | 3.27 | -0.30 | 0.05 | 0.07 | 3.31 | 3.53 | 3.21 | 0.38 | 0.05 | 0.07 | 1.999 | 0.838 | 74.77 | 17.6 |
| 8.9 | 3.07 | 3.04 | 2.96 | -0.05 | -0.05 | -0.06 | 3.60 | 3.75 | 2.90 | 0.23 | 0.02 | 0.02 | 1.948 | 0.877 | 79.08 | 17.6 |
| 9.0 | 2.66 | 2.46 | 3.15 | -0.32 | 0.08 | 0.11 | 3.83 | 3.93 | 3.31 | 0.15 | 0.11 | 0.14 | 1.919 | 0.962 | 87.74 | 18.9 |
| 9.1 | 2.78 | 2.73 | 3.35 | -0.07 | 0.02 | 0.03 | 3.61 | 3.45 | 3.42 | -0.25 | 0.06 | 0.08 | 1.940 | 0.900 | 83.00 | 18.0 |
| 9.2 | 2.94 | 3.07 | 3.18 | 0.20 | 0.03 | 0.04 | 3.74 | 3.76 | 3.94 | 0.03 | 0.13 | 0.18 | 1.995 | 0.956 | 89.16 | 19.3 |
| 9.3 | 2.91 | 2.94 | 2.91 | 0.02 | -0.05 | -0.06 | 4.03 | 4.26 | 3.86 | 0.34 | 0.12 | 0.16 | 1.989 | 1.018 | 96.00 | 20.2 |
| 9.4 | 2.82 | 2.88 | 2.78 | 0.09 | -0.08 | -0.10 | 4.03 | 4.22 | 3.64 | 0.29 | -0.08 | -0.12 | 1.961 | 1.011 | 96.32 | 19.8 |
| 9.5 | 2.42 | 2.37 | 2.91 | -0.06 | 0.06 | 0.08 | 4.25 | 4.52 | 3.75 | 0.42 | 0.00 | 0.01 | 1.932 | 1.080 | 103.94 | 20.9 |
| 9.6 | 1.96 | 1.80 | 2.69 | -0.22 | 0.05 | 0.07 | 4.31 | 4.49 | 3.85 | 0.28 | 0.13 | 0.19 | 1.855 | 1.136 | 110.57 | 21.5 |
| 9.7 | 1.87 | 1.77 | 2.50 | -0.18 | -0.02 | -0.04 | 4.16 | 4.27 | 4.46 | 0.19 | 0.04 | 0.06 | 1.844 | 1.164 | 114.45 | 22.0 |
| 9.8 | 1.88 | 1.63 | 2.17 | -0.41 | 0.05 | 0.07 | 4.03 | 4.05 | 3.93 | -0.02 | 0.00 | 0.00 | 1.777 | 1.125 | 111.79 | 21.0 |
| 9.9 | 1.90 | 1.63 | 2.04 | -0.43 | 0.05 | 0.06 | 3.94 | 4.01 | 3.94 | 0.12 | 0.14 | 0.20 | 1.766 | 1.123 | 112.65 | 20.8 |
| 10.0 | 1.85 | 1.64 | 2.27 | -0.34 | -0.06 | -0.08 | 4.35 | 4.18 | 4.03 | -0.28 | 0.12 | 0.16 | 1.807 | 1.159 | 117.43 | 21.7 |
| 10.1 | 1.57 | 1.38 | 1.99 | -0.29 | 0.01 | 0.01 | 4.11 | 4.02 | 4.28 | -0.13 | 0.02 | 0.04 | 1.746 | 1.185 | 121.28 | 22.0 |
| 10.2 | 1.39 | 1.18 | 1.68 | -0.33 | 0.02 | 0.02 | 4.04 | 3.79 | 4.27 | -0.38 | 0.16 | 0.21 | 1.686 | 1.196 | 123.62 | 22.0 |
| 10.3 | 1.35 | 1.29 | 1.62 | -0.09 | -0.04 | -0.07 | 3.89 | 3.73 | 4.33 | -0.26 | 0.09 | 0.11 | 1.682 | 1.185 | 123.75 | 21.7 |
| 10.4 | 1.51 | 1.41 | 1.69 | -0.17 | -0.06 | -0.09 | 3.98 | 3.73 | 4.31 | -0.37 | 0.11 | 0.15 | 1.707 | 1.173 | 123.64 | 21.5 |
| 10.5 | 1.57 | 1.61 | 1.35 | 0.08 | -0.03 | -0.06 | 4.16 | 4.03 | 4.25 | -0.22 | 0.10 | 0.13 | 1.721 | 1.205 | 128.20 | 22.3 |
| 10.6 | 1.32 | 1.30 | 1.25 | -0.06 | -0.05 | -0.06 | 4.06 | 3.87 | 4.05 | -0.27 | 0.07 | 0.12 | 1.656 | 1.205 | 129.48 | 22.1 |
| 10.7 | 1.27 | 1.37 | 1.23 | 0.16 | 0.04 | 0.04 | 4.12 | 3.94 | 4.08 | -0.28 | 0.04 | 0.04 | 1.665 | 1.216 | 131.87 | 22.4 |
| 10.8 | 1.27 | 1.37 | 0.97 | 0.18 | -0.07 | -0.09 | 4.30 | 4.21 | 4.42 | -0.16 | 0.17 | 0.23 | 1.686 | 1.279 | 140.03 | 23.8 |
| 10.9 | 0.81 | 0.87 | 0.69 | 0.09 | -0.22 | -0.29 | 4.43 | 4.32 | 4.59 | -0.16 | -0.01 | -0.01 | 1.629 | 1.365 | 150.84 | 25.8 |
| 11.0 | 0.62 | 0.74 | 0.47 | 0.20 | -0.05 | -0.07 | 4.24 | 4.30 | 4.07 | 0.09 | -0.09 | -0.12 | 1.559 | 1.349 | 150.36 | 25.5 |
| 11.1 | 0.59 | 0.81 | 0.05 | 0.36 | 0.01 | 0.02 | 4.19 | 4.10 | 3.94 | -0.14 | 0.14 | 0.18 | 1.515 | 1.346 | 151.43 | 25.7 |
| 11.2 | 0.05 | 0.05 | 0.04 | 0.00 | -0.13 | -0.18 | 4.06 | 4.03 | 3.62 | -0.03 | 0.14 | 0.19 | 1.406 | 1.388 | 157.58 | 27.1 |
| 11.3 | 0.07 | 0.08 | 0.25 | 0.02 | -0.06 | -0.08 | 3.46 | 3.40 | 3.21 | -0.12 | -0.04 | -0.04 | 1.321 | 1.271 | 145.54 | 24.5 |
| 11.4 | -0.03 | 0.07 | 0.23 | 0.14 | -0.06 | -0.08 | 3.55 | 3.58 | 3.25 | 0.04 | 0.04 | 0.05 | 1.332 | 1.299 | 150.04 | 25.2 |
| 11.5 | -0.01 | -0.01 | 0.35 | 0.01 | -0.11 | -0.15 | 3.20 | 3.23 | 3.23 | 0.05 | 0.01 | 0.01 | 1.291 | 1.247 | 145.39 | 24.2 |
| 11.6 | 0.03 | -0.03 | 0.14 | -0.07 | -0.08 | -0.10 | 3.18 | 3.28 | 3.20 | 0.15 | -0.13 | -0.18 | 1.278 | 1.260 | 148.12 | 24.6 |
| 11.7 | 0.02 | -0.20 | 0.23 | -0.35 | -0.09 | -0.13 | 3.00 | 3.01 | 3.03 | 0.04 | 0.04 | 0.05 | 1.231 | 1.225 | 145.29 | 24.2 |
| 11.8 | 0.05 | -0.09 | 0.15 | -0.23 | -0.02 | -0.02 | 2.96 | 2.84 | 2.95 | -0.19 | -0.04 | -0.06 | 1.216 | 1.201 | 143.58 | 23.6 |
| 11.9 | 0.33 | 0.22 | 0.33 | -0.16 | 0.01 | 0.01 | 2.91 | 2.81 | 2.69 | -0.15 | 0.00 | 0.00 | 1.247 | 1.124 | 135.62 | 21.1 |
| 12.0 | 0.19 | 0.07 | 0.44 | -0.16 | -0.03 | -0.04 | 2.82 | 2.68 | 2.97 | -0.23 | -0.01 | 0.00 | 1.239 | 1.141 | 138.78 | 21.7 |
| 12.1 | 0.20 | 0.10 | 0.41 | -0.17 | 0.00 | 0.02 | 2.77 | 2.62 | 2.89 | -0.24 | 0.05 | 0.07 | 1.226 | 1.125 | 137.91 | 21.3 |
| 12.2 | 0.37 | 0.22 | 0.36 | -0.23 | -0.06 | -0.10 | 2.53 | 2.35 | 2.80 | -0.30 | -0.03 | -0.04 | 1.203 | 1.064 | 131.52 | 19.9 |
| 12.3 | 0.32 | 0.27 | 0.28 | -0.08 | -0.04 | -0.06 | 2.63 | 2.41 | 2.87 | -0.33 | 0.06 | 0.08 | 1.213 | 1.087 | 135.54 | 20.2 |
| 12.4 | 0.42 | 0.38 | 0.33 | -0.07 | -0.06 | -0.08 | 2.95 | 2.67 | 2.95 | -0.44 | 0.00 | 0.00 | 1.277 | 1.119 | 140.68 | 20.6 |
| 12.5 | 0.21 | 0.21 | 0.15 | 0.01 | -0.04 | -0.05 | 2.76 | 2.59 | 3.10 | -0.29 | -0.02 | -0.03 | 1.227 | 1.147 | 145.30 | 21.7 |
| 12.6 | 0.30 | 0.26 | -0.06 | -0.06 | -0.04 | -0.04 | 2.78 | 2.55 | 2.65 | -0.36 | -0.02 | -0.02 | 1.191 | 1.117 | 142.67 | 21.3 |
| 12.7 | 0.09 | 0.19 | -0.07 | 0.16 | -0.08 | -0.10 | 2.74 | 2.55 | 2.84 | -0.30 | 0.06 | 0.09 | 1.179 | 1.149 | 147.90 | 22.2 |
| 12.8 | 0.19 | 0.27 | -0.17 | 0.13 | -0.02 | -0.02 | 2.84 | 2.63 | 2.52 | -0.33 | -0.03 | -0.05 | 1.175 | 1.133 | 146.95 | 21.9 |
| 12.9 | 0.12 | 0.17 | 0.00 | 0.08 | 0.03 | 0.04 | 2.77 | 2.54 | 2.46 | -0.37 | -0.02 | -0.02 | 1.159 | 1.117 | 146.04 | 21.5 |
| 13.0 | -0.17 | 0.03 | -0.13 | 0.33 | -0.08 | -0.11 | 2.61 | 2.44 | 2.40 | -0.26 | 0.04 | 0.06 | 1.094 | 1.135 | 149.49 | 22.8 |
| 13.1 | -0.27 | -0.11 | -0.04 | 0.26 | 0.04 | 0.05 | 2.69 | 2.53 | 2.34 | -0.25 | -0.03 | -0.04 | 1.093 | 1.154 | 153.22 | 23.3 |
| 13.2 | -0.17 | -0.02 | -0.22 | 0.23 | 0.00 | 0.00 | 2.68 | 2.47 | 2.27 | -0.33 | -0.02 | -0.04 | 1.082 | 1.144 | 153.08 | 23.2 |
| 13.3 | -0.20 | 0.03 | 0.00 | 0.35 | 0.04 | 0.06 | 2.35 | 2.22 | 2.23 | -0.21 | -0.04 | -0.05 | 1.052 | 1.078 | 145.27 | 21.7 |
| 13.4 | -0.34 | -0.08 | -0.08 | 0.42 | -0.03 | -0.05 | 2.31 | 2.26 | 2.23 | -0.08 | 0.07 | 0.10 | 1.026 | 1.106 | 150.15 | 23.1 |
| 13.5 | -0.25 | -0.07 | -0.11 | 0.29 | -0.04 | -0.05 | 2.15 | 2.13 | 2.03 | -0.04 | -0.01 | -0.02 | 0.992 | 1.061 | 145.17 | 22.2 |
| 13.6 | -0.39 | -0.17 | -0.19 | 0.35 | 0.03 | 0.04 | 2.14 | 2.06 | 2.10 | -0.12 | -0.01 | -0.03 | 0.965 | 1.088 | 149.95 | 23.5 |
| 13.7 | -0.27 | -0.09 | -0.17 | 0.28 | 0.01 | 0.02 | 2.02 | 1.99 | 2.01 | -0.05 | 0.06 | 0.09 | 0.959 | 1.047 | 145.40 | 22.4 |
| 14.0 | -0.08 | 0.04 | -0.16 | 0.19 | 0.00 | 0.00 | 1.75 | 1.75 | 1.58 | 0.02 | -0.03 | -0.03 | 0.902 | 0.939 | 133.21 | 20.0 |
| 14.5 | 0.00 | 0.20 | 0.20 | 0.32 | -0.09 | -0.12 | 1.47 | 1.54 | 1.26 | 0.11 | -0.02 | -0.02 | 0.884 | 0.806 | 118.43 | 16.5 |
| 15.0 | 0.34 | 0.40 | 0.33 | 0.11 | -0.05 | -0.08 | 1.19 | 1.26 | 1.19 | 0.11 | 0.03 | 0.05 | 0.901 | 0.674 | 102.51 | 11.6 |
| 15.5 | 0.29 | 0.39 | 0.62 | 0.16 | -0.01 | -0.02 | 1.19 | 1.26 | 1.19 | 0.10 | 0.03 | 0.05 | 0.928 | 0.654 | 102.72 | 10.8 |
| 16.0 | 0.54 | 0.60 | 0.66 | 0.11 | -0.07 | -0.09 | 1.04 | 1.08 | 0.91 | 0.06 | -0.03 | -0.04 | 0.942 | 0.536 | 86.97 | 7.3 |
| 16.5 | 0.86 | 0.86 | 1.05 | 0.02 | -0.04 | -0.05 | 1.07 | 1.17 | 0.91 | 0.16 | 0.00 | -0.01 | 1.078 | 0.488 | 81.63 | 5.4 |
| 17.0 | 1.20 | 1.21 | 1.17 | 0.02 | -0.02 | -0.02 | 0.94 | 1.00 | 1.10 | 0.09 | 0.00 | 0.00 | 1.173 | 0.432 | 74.45 | 4.4 |
| 17.5 | 1.44 | 1.49 | 1.28 | 0.09 | -0.01 | -0.01 | 1.11 | 1.19 | 1.06 | 0.12 | 0.00 | 0.01 | 1.264 | 0.442 | 78.42 | 5.0 |
| 18.0 | 1.82 | 1.93 | 1.83 | 0.18 | -0.03 | -0.04 | 1.14 | 1.15 | 1.19 | 0.01 | -0.06 | -0.08 | 1.425 | 0.408 | 74.35 | 5.8 |
| 18.5 | 2.10 | 1.88 | 2.73 | -0.35 | -0.21 | -0.29 | 2.41 | 2.61 | 2.34 | 0.32 | -0.16 | -0.22 | 1.667 | 0.736 | 138.02 | 13.2 |
| 19.0 | 1.17 | 0.91 | 1.39 | -0.41 | 0.14 | 0.17 | 2.73 | 2.79 | 3.62 | 0.10 | -0.03 | -0.03 | 1.486 | 1.025 | 197.46 | 18.0 |
| 19.5 | 0.59 | 0.43 | 0.31 | -0.23 | 0.16 | 0.20 | 3.26 | 3.04 | 3.26 | -0.32 | 0.00 | 0.01 | 1.352 | 1.178 | 232.74 | 22.0 |

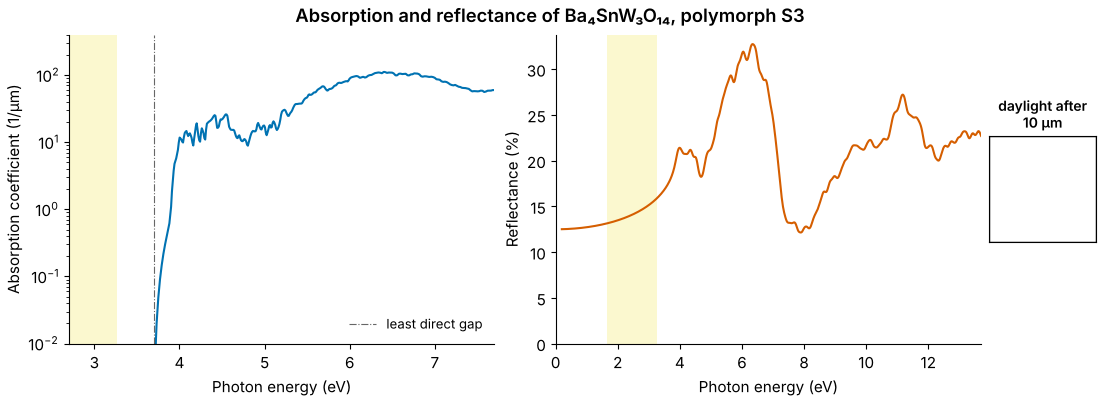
The absorption coefficient of the mean permittivity (left), and the reflectance face on as a mean over polarisations, smoothed by 0.05 eV (middle), moved up by 0.70 eV to HSE06's gap. Yellow marks the visible range. The square is the colour of daylight after 10 µm of the crystal, with no loss to reflection.

Daylight that has passed 10 µm of the crystal has the CIELAB coordinates L* 100, a* 0, b* 0, which is colourless. With no shift it has L* 100, a* 0, b* 0, which is colourless. Daylight and the eye are the CIE's standards, D65 and the observer of 1931. Excitons, which are left out, absorb below the gap, and so could colour it.

These are the most prominent peaks of the mean ε₂ between bands below 14 eV, after smoothing by 0.1 eV. The shares are those of the transitions within 0.25 eV of each, by the shells on which they start and end.

| Energy (eV) | ε₂ | Largest shares |
| --- | --- | --- |
| 4.44 | 2.26 | O p → W d 40%, O p → O p 16% and Sn s → W d 9% |
| 6.08 | 7.62 | O p → W d 55% and O p → O p 23% |
| 10.88 | 4.26 | O p → Ba d 38%, O p → O p 17% and O p → W d 16% |

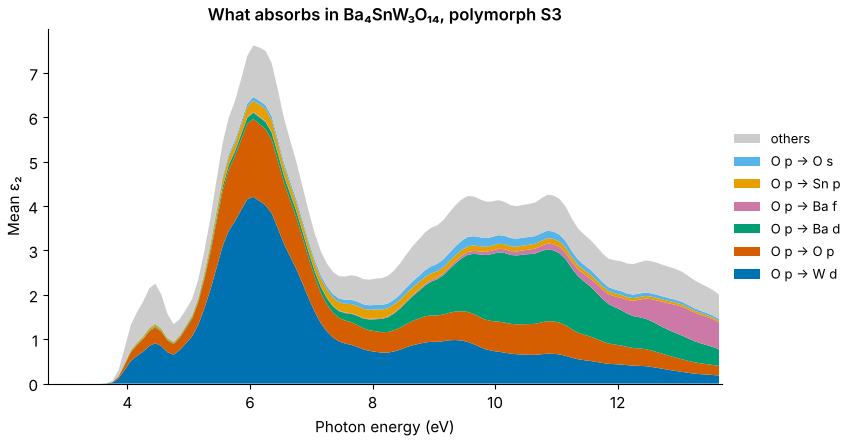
The mean ε₂, moved up by 0.70 eV to HSE06's gap, smoothed by 0.1 eV and split by the shells on which its transitions start and end. The shares are those at the coarser mesh's points, by the states' weights in the atoms' spheres.

#### Energy loss and films

A fast electron loses energy in proportion to −Im(1/ε), which peaks at a plasmon, where ε₁ passes through zero. A peak at which ε₁ stays far from zero comes from transitions between bands, and the main plasmon can lie above the range shown. Local fields, which are left out, move such peaks, and transitions above 30 eV count here only by their static part.

A free-standing film of thickness d passes the share |(1 − r²) e^(iδ) / (1 − r² e^(2iδ))|² of the light, with r = (√ε − 1)/(√ε + 1) and δ = 2π √ε d/λ. The table gives it in %, for the mean permittivity.

| Wavelength (nm) | 50 nm | 200 nm | 1000 nm |
| --- | --- | --- | --- |
| 193 | 0.3 | 0.0 | 0.0 |
| 248 | 30.0 | 1.8 | 0.0 |
| 355 | 58.4 | 60.2 | 51.2 |
| 405 | 55.0 | 69.2 | 65.7 |
| 486 | 56.9 | 81.9 | 92.9 |
| 589 | 62.1 | 58.0 | 62.4 |
| 656 | 65.6 | 67.0 | 59.3 |
| 1064 | 81.3 | 80.5 | 99.6 |
| 1550 | 89.8 | 60.6 | 71.2 |
| 2500 | 95.7 | 66.8 | 67.9 |

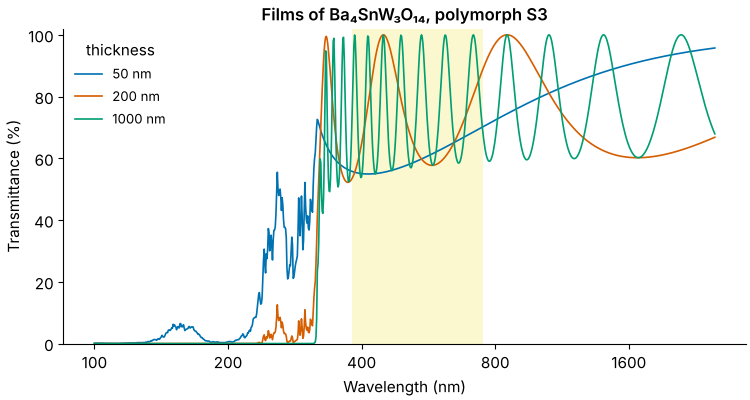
The transmittance of free-standing films of fine grains, with their interference fringes, moved up by 0.70 eV to HSE06's gap. Yellow marks the visible range.

#### Refractive index

Under the gap the principal indices are the roots of the tensor's eigenvalues, and the birefringence is the greatest less the least. The lattice's part, which lowers the index in the infrared, is left out.

| Wavelength (nm) | Least | Middle | Greatest | Mean | Birefringence |
| --- | --- | --- | --- | --- | --- |
| 355 | 2.321 | 2.356 | 2.485 | 2.387 | 0.165 |
| 405 | 2.233 | 2.254 | 2.367 | 2.285 | 0.134 |
| 486 | 2.167 | 2.183 | 2.284 | 2.211 | 0.117 |
| 589 | 2.127 | 2.142 | 2.236 | 2.168 | 0.109 |
| 656 | 2.112 | 2.126 | 2.218 | 2.152 | 0.106 |
| 1064 | 2.076 | 2.090 | 2.176 | 2.114 | 0.100 |
| 1550 | 2.066 | 2.080 | 2.164 | 2.103 | 0.098 |
| 2500 | 2.060 | 2.074 | 2.157 | 2.097 | 0.097 |
| 5000 | 2.058 | 2.071 | 2.154 | 2.094 | 0.096 |

The Abbe number is (n₅₈₉ − 1)/(n₄₈₆ − n₆₅₆) = 1.1680/0.05919 = 20. Infrared phonons and excitons, which are missing, would both lower it.

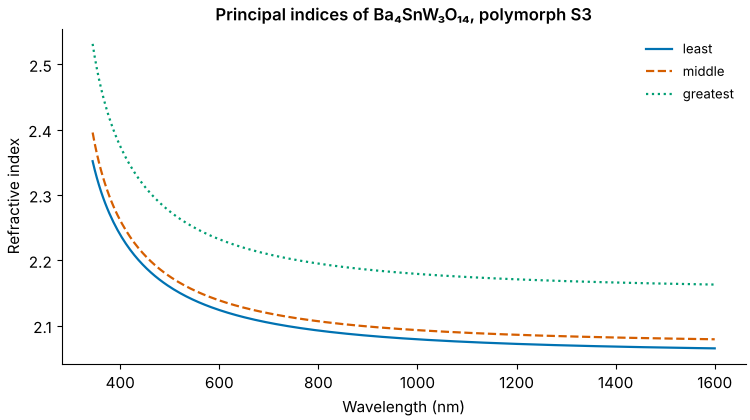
The three principal refractive indices where the crystal doesn't absorb by direct transitions, moved up by 0.70 eV to HSE06's gap. The lattice's part is left out.

Up to 2.78 eV the mean permittivity fits Sellmeier's form n² = 2.4949 + 1.8895 λ²/(λ² − 0.05003), with λ in µm, and misses by 3.4e-04 as a root mean square. From it come the group index, n − λ dn/dλ, and the dispersion of the group velocity, λ³/(2πc²) d²n/dλ². The lattice's part, which turns the dispersion negative in the infrared, is left out.

| Wavelength (nm) | Index | Group index | Dispersion (fs²/mm) |
| --- | --- | --- | --- |
| 486 | 2.212 | 2.503 | 989 |
| 589 | 2.169 | 2.340 | 643 |
| 656 | 2.152 | 2.283 | 526 |
| 1064 | 2.115 | 2.158 | 258 |
| 1550 | 2.103 | 2.123 | 165 |
| 2500 | 2.098 | 2.105 | 98 |

#### Excitons

The band structure's run gave the edges' curvatures along x, y and z, as inverse masses in units of the free electron's: 0.052, 0.042, 0.661 for holes and 1.165, 0.735, 0.535 for electrons. Their means are 0.252 and 0.812, so the reduced mass is μ = 1/(0.252 + 0.812) = 0.940. With the electronic permittivity ε = 4.38, the hydrogen model binds an exciton by 13.606 eV × μ/ε² = 666 meV, at a radius of 0.529 Å × ε/μ = 2.5 Å. That radius is under 8 Å, the least at which the model is trusted here, so the number only says that the exciton is tightly bound.

#### As a solar absorber

A film of thickness d with a mirror behind it absorbs the share 1 − exp(−2αd) of each energy in the standard spectrum AM1.5G (ASTM G173, 1000 W/m²), which gives its short-circuit current J. Its dark current is taken as the emission of a perfect absorber with its gap of 3.7008 eV, without spin–orbit coupling, at 300 K: J₀ = 2πq (kT)³ (x² + 2x + 2) exp(−x)/(h³c²) = 3.84e-56 mA/cm², with q the electron's charge and x the gap over kT. So a weak edge lowers the current, and isn't allowed to raise the open-circuit voltage, V = kT ln(J/J₀ + 1)/q. The efficiency is the greatest power on the diode's curve, J × V × the fill factor, over the sunlight's. All the sunlight above the gap would give 0.2 mA/cm² and 0.6%, which is Shockley and Queisser's limit. Defects, reflection and transport are left out.

| Thickness (nm) | J (mA/cm²) | Share of the light above the gap (%) | V (V) | Fill factor | Efficiency (%) |
| --- | --- | --- | --- | --- | --- |
| 50 | 0.01 | 8 | 3.188 | 0.953 | 0.0 |
| 100 | 0.02 | 12 | 3.200 | 0.953 | 0.1 |
| 200 | 0.03 | 18 | 3.210 | 0.953 | 0.1 |
| 500 | 0.05 | 27 | 3.221 | 0.954 | 0.2 |
| 1000 | 0.07 | 37 | 3.229 | 0.954 | 0.2 |
| 2000 | 0.09 | 49 | 3.236 | 0.954 | 0.3 |
| 5000 | 0.12 | 64 | 3.243 | 0.954 | 0.4 |

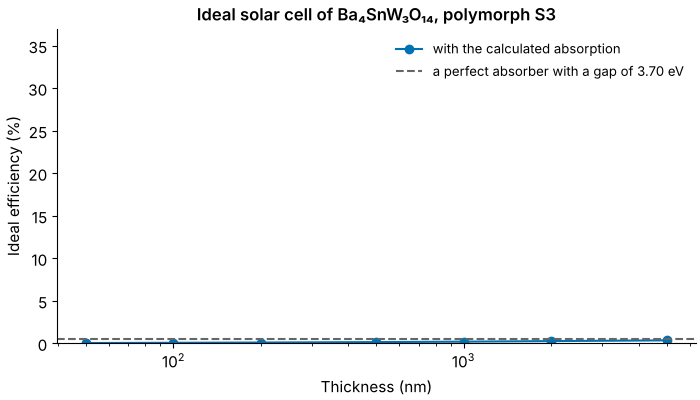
An ideal solar cell's efficiency against the film's thickness, with two passes of the light and a perfect absorber's dark current.

#### Error bars

Each value was found again from the coarser mesh's spectrum, and with the gap raised by its own error bar. Its error bar is the root of the sum of the two changes' squares. That covers the sampling of the Brillouin zone alone, and not along a₃, where both meshes have the same count. The last column has each value with r²SCAN+rVV10's own gap, and so shows how much it hangs on the functional. Neither covers excitons, local fields or the lattice's motion.

|  | Finer mesh | Coarser mesh | Gap raised by its error bar | ± | With no shift |
| --- | --- | --- | --- | --- | --- |
| Mean electronic permittivity after the shift | 4.384 | 4.402 | 4.383 | 0.018 | 4.717 |
| Least principal permittivity | 4.230 | 4.239 | 4.229 | 0.009 | 4.542 |
| Greatest principal permittivity | 4.635 | 4.655 | 4.634 | 0.020 | 5.004 |
| Mean index at 589 nm | 2.1680 | 2.1733 | 2.1677 | 0.0053 | 2.2834 |
| Birefringence at 589 nm without local fields | 0.1089 | 0.1128 | 0.1088 | 0.0039 | 0.1277 |
| Abbe number | 19.7 | 19.5 | 19.8 | 0.3 | 12.7 |
| Energy at which absorption first reaches 1 per µm (eV) | 3.900 | 3.845 | 3.901 | 0.055 | 3.202 |
| Absorption 0.5 eV above the least direct gap (1/µm) | 19.55 | 21.46 | 18.42 | 2.22 | 16.57 |
| Absorption 1 eV above the least direct gap (1/µm) | 12.97 | 10.95 | 12.57 | 2.05 | 11.08 |
| Ideal solar efficiency of a 500 nm film (%) | 0.15 | 0.23 | 0.15 | 0.08 | 2.85 |
| Ideal solar efficiency of a 2 µm film (%) | 0.27 | 0.37 | 0.26 | 0.10 | 3.35 |
| Solar limit of a perfect absorber with the same gap (%) | 0.56 | 0.56 | 0.55 | 0.01 | 4.65 |
| Reflectance at 589 nm (%) | 13.59 | 13.67 | 13.59 | 0.08 | 15.28 |

The error bar of HSE06's gaps is the 0.0020 eV between its two meshes, and covers the mesh alone.

#### Limits

The shift rests on HSE06. Another hybrid can give another gap, which the error bars don't cover.

The exciton's radius is too small for the hydrogen model, so its binding is only a rough size.

Local fields differ between the axes, so they can change the birefringence by far more than its error bar here. A self-consistent response to a field includes them, and this spectrum doesn't.



Further known sources of error: the limited number of empty bands.

## Carrier masses of Ba4SnW3O14 (S3)

The bands are VASP's, in r²SCAN, with a Hubbard U where the polymorph has one.

The values are those of state S3, which stands for the polymorph.

### The bands

The cell, in Å, is the one relaxed in r²SCAN+rVV10, with 44 atoms. Tensors below are in its Cartesian frame, directions in square brackets are the nearest short multiples of its vectors, within 8°, and k-points are fractions of its reciprocal vectors.

```
    7.1779    -0.0035     0.0005
   -2.1596     6.8454     0.0017
   -2.4570    -3.3535    13.6762
```

The density was found in r²SCAN without spin–orbit coupling, in VASP, with plane waves to 500 eV on a 4×4×2 mesh. rVV10, which serves the forces, is left out.

VASP printed these iterations, with the energy, its change and the residuals:

```
       N       E                     dE             d eps       ncg     rms          rms(c)
DAV:   1    -0.880686609253E+03   -0.88069E+03   -0.12376E+01 15272   0.172E+01    0.829E+01
DAV:   2    -0.880594512671E+03    0.92097E-01   -0.74985E-01 17432   0.687E+00    0.538E+01
DAV:   3    -0.880624664213E+03   -0.30152E-01   -0.45839E-01 17072   0.514E+00    0.425E+00
DAV:   4    -0.880602287368E+03    0.22377E-01   -0.94790E-02 16816   0.248E+00    0.822E-01
DAV:   5    -0.880603220586E+03   -0.93322E-03   -0.32814E-02 17152   0.940E-01    0.297E-01
DAV:   6    -0.880603406274E+03   -0.18569E-03   -0.39437E-03 13912   0.475E-01    0.174E-01
DAV:   7    -0.880603258209E+03    0.14806E-03   -0.93116E-04 12816   0.257E-01    0.985E-02
DAV:   8    -0.880603217830E+03    0.40379E-04   -0.52450E-04  9360   0.166E-01    0.223E-02
DAV:   9    -0.880603213790E+03    0.40397E-05   -0.86116E-05  7016   0.132E-01
   1 F= -.88060321E+03 E0= -.88060321E+03  d E =-.177043E-27
```

Transport needs the bands' slopes within a few kT of each edge, which a uniform mesh smooths over where a valley is narrow. So the levels were found on a 6×6×4 mesh, and its spacing was then halved, up to three times, wherever a band bends sharply near an edge. That gave 113 distinct k-points, 76 of them on the uniform mesh. 11 valence and 16 conduction bands come within 1.2 eV of the edges, and BoltzTraP2 fitted each by a Fourier series that reaches 101 Å in real space. The density, the levels and the fit took 10009 s on 16 CPUs (Intel Xeon @ 2.80GHz).

These are the levels in eV that VASP returned at those k-points, beginning with the nearest to either edge. V1 is the highest valence level and C1 the lowest conduction level.

| k | V3 | V2 | V1 | C1 | C2 | C3 |
| --- | --- | --- | --- | --- | --- | --- |
| (0, 0, 0) | 3.8379 | 4.2266 | 4.5547 | 7.5587 | 7.7372 | 7.9560 |
| (0, 0.083, 0) | 3.8341 | 4.2368 | 4.5538 | 7.5756 | 7.7478 | 7.9506 |
| (0.083, 0, 0) | 3.8341 | 4.2368 | 4.5538 | 7.5757 | 7.7478 | 7.9502 |
| (0.167, 0.167, −0.125) | 3.8479 | 4.2795 | 4.5529 | 7.6122 | 7.7590 | 7.9527 |
| (0.083, 0.167, −0.125) | 3.8432 | 4.2620 | 4.5524 | 7.6007 | 7.7588 | 7.9604 |
| (0.167, 0.083, −0.125) | 3.8432 | 4.2621 | 4.5524 | 7.6007 | 7.7588 | 7.9601 |
| (0.083, −0.083, 0) | 3.8178 | 4.2499 | 4.5522 | 7.6083 | 7.7757 | 7.9338 |
| (0, 0.167, 0) | 3.8224 | 4.2665 | 4.5492 | 7.6230 | 7.7759 | 7.9451 |
| (0.167, 0, 0) | 3.8224 | 4.2667 | 4.5491 | 7.6230 | 7.7760 | 7.9444 |
| (0, 0.083, −0.125) | 3.8351 | 4.2440 | 4.5484 | 7.5775 | 7.7462 | 7.9500 |
| (0.083, 0, −0.125) | 3.8351 | 4.2440 | 4.5484 | 7.5774 | 7.7463 | 7.9497 |
| (0, 0, 0.125) | 3.8359 | 4.2417 | 4.5464 | 7.5654 | 7.7310 | 7.9538 |
| (0.083, 0.25, −0.125) | 3.8286 | 4.2999 | 4.5480 | 7.6541 | 7.7862 | 7.9465 |
| (0.25, 0.083, −0.125) | 3.8285 | 4.2999 | 4.5479 | 7.6541 | 7.7862 | 7.9461 |
| (0.167, 0.25, −0.25) | 3.8474 | 4.3125 | 4.5471 | 7.6471 | 7.7741 | 7.9216 |
| (0.25, 0.167, −0.25) | 3.8474 | 4.3125 | 4.5470 | 7.6471 | 7.7743 | 7.9215 |
| (0.167, 0.167, −0.25) | 3.8533 | 4.2879 | 4.5461 | 7.6128 | 7.7574 | 7.9442 |
| (0.083, −0.083, 0.125) | 3.8160 | 4.2640 | 4.5445 | 7.6145 | 7.7697 | 7.9325 |
| (0.083, −0.083, −0.125) | 3.8160 | 4.2639 | 4.5445 | 7.6146 | 7.7696 | 7.9327 |
| (0.167, 0.167, 0) | 3.8381 | 4.2968 | 4.5444 | 7.6231 | 7.7508 | 7.9624 |
| (0.083, 0.25, −0.25) | 3.8336 | 4.3058 | 4.5438 | 7.6548 | 7.7835 | 7.9441 |
| (0.25, 0.083, −0.25) | 3.8336 | 4.3058 | 4.5437 | 7.6549 | 7.7836 | 7.9442 |
| (0, 0.083, 0.125) | 3.8293 | 4.2584 | 4.5430 | 7.5868 | 7.7372 | 7.9473 |
| (0.083, 0, 0.125) | 3.8293 | 4.2584 | 4.5430 | 7.5869 | 7.7373 | 7.9469 |
| (0.167, 0.333, −0.25) | 3.8273 | 4.3466 | 4.5412 | 7.6992 | 7.7964 | 7.9051 |
| (0.333, 0.167, −0.25) | 3.8273 | 4.3466 | 4.5410 | 7.6994 | 7.7968 | 7.9048 |
| (0.167, −0.167, 0) | 3.7657 | 4.3065 | 4.5403 | 7.7327 | 7.8660 | 7.9132 |
| (0.083, 0.167, −0.25) | 3.8456 | 4.2798 | 4.5401 | 7.6056 | 7.7542 | 7.9560 |
| (0.167, 0.083, −0.25) | 3.8456 | 4.2799 | 4.5401 | 7.6057 | 7.7542 | 7.9559 |
| (0, 0.333, −0.25) | 3.7804 | 4.3474 | 4.5346 | 7.7577 | 7.8349 | 7.9565 |
| (0.333, 0, −0.25) | 3.7805 | 4.3475 | 4.5344 | 7.7577 | 7.8353 | 7.9559 |
| (0.333, 0.333, −0.25) | 3.8369 | 4.3702 | 4.5343 | 7.7142 | 7.7978 | 7.8555 |
| (0.167, 0.25, −0.375) | 3.8501 | 4.3329 | 4.5334 | 7.6545 | 7.7667 | 7.9185 |
| (0.25, 0.167, −0.375) | 3.8501 | 4.3329 | 4.5333 | 7.6545 | 7.7668 | 7.9185 |
| (0, 0.167, −0.25) | 3.8254 | 4.2891 | 4.5332 | 7.6294 | 7.7696 | 7.9452 |
| (0.167, 0, −0.25) | 3.8254 | 4.2891 | 4.5332 | 7.6295 | 7.7697 | 7.9448 |
| (0, 0, 0.25) | 3.8303 | 4.2812 | 4.5229 | 7.5844 | 7.7131 | 7.9487 |
| (0.083, 0, −0.25) | 3.8319 | 4.2779 | 4.5278 | 7.5919 | 7.7331 | 7.9457 |
| (0, 0.083, −0.25) | 3.8319 | 4.2779 | 4.5277 | 7.5918 | 7.7330 | 7.9459 |
| (0.083, 0.25, −0.375) | 3.8333 | 4.3332 | 4.5260 | 7.6661 | 7.7744 | 7.9453 |
| (0.25, 0.083, −0.375) | 3.8333 | 4.3333 | 4.5259 | 7.6661 | 7.7747 | 7.9450 |
| (0, 0.5, 0.5) | 3.6983 | 4.3995 | 4.5253 | 7.8405 | 7.8562 | 7.9929 |
| (0.5, 0, 0.5) | 3.6984 | 4.3995 | 4.5250 | 7.8413 | 7.8557 | 7.9926 |
| (0.167, 0.167, −0.375) | 3.8534 | 4.3198 | 4.5249 | 7.6247 | 7.7469 | 7.9412 |
| (0.083, −0.083, −0.25) | 3.8111 | 4.3010 | 4.5225 | 7.6322 | 7.7527 | 7.9301 |
| (0.083, −0.083, 0.25) | 3.8110 | 4.3012 | 4.5224 | 7.6323 | 7.7528 | 7.9299 |
| (0, 0.333, 0) | 3.7707 | 4.3662 | 4.5188 | 7.7624 | 7.8480 | 7.9296 |
| (0.333, 0, 0) | 3.7706 | 4.3662 | 4.5186 | 7.7626 | 7.8481 | 7.9289 |
| (0.167, 0.333, 0.5) | 3.8312 | 4.3798 | 4.5177 | 7.7151 | 7.7826 | 7.9096 |
| (0.333, 0.167, 0.5) | 3.8313 | 4.3798 | 4.5176 | 7.7150 | 7.7828 | 7.9095 |
| (0.167, 0.5, 0.5) | 3.7632 | 4.4033 | 4.5175 | 7.8084 | 7.8432 | 7.9293 |
| (0.333, 0.333, 0.5) | 3.8451 | 4.3896 | 4.5173 | 7.7212 | 7.7817 | 7.8374 |
| (0.5, 0.167, 0.5) | 3.7633 | 4.4033 | 4.5173 | 7.8087 | 7.8429 | 7.9293 |
| (0, 0.083, 0.25) | 3.8218 | 4.3008 | 4.5172 | 7.6090 | 7.7163 | 7.9427 |
| (0.083, 0, 0.25) | 3.8218 | 4.3009 | 4.5171 | 7.6089 | 7.7164 | 7.9422 |
| (0.167, 0.333, 0) | 3.8061 | 4.3799 | 4.5166 | 7.7148 | 7.7959 | 7.9352 |
| (0.333, 0.167, 0) | 3.8061 | 4.3797 | 4.5166 | 7.7150 | 7.7959 | 7.9353 |
| (0.167, −0.167, −0.25) | 3.7627 | 4.3483 | 4.5165 | 7.7504 | 7.8445 | 7.9199 |
| (0.167, −0.167, 0.25) | 3.7626 | 4.3486 | 4.5163 | 7.7504 | 7.8443 | 7.9199 |
| (0.5, 0.333, −0.25) | 3.8123 | 4.4067 | 4.5151 | 7.7579 | 7.8299 | 7.8678 |
| (0.333, 0.5, −0.25) | 3.8122 | 4.4069 | 4.5150 | 7.7576 | 7.8295 | 7.8681 |
| (0.167, −0.333, 0.25) | 3.7292 | 4.3836 | 4.5143 | 7.8375 | 7.8914 | 7.9467 |
| (0.333, −0.167, −0.25) | 3.7294 | 4.3836 | 4.5142 | 7.8374 | 7.8914 | 7.9463 |
| (0.5, 0.5, 0.5) | 3.8376 | 4.4111 | 4.5139 | 7.7474 | 7.8054 | 7.8177 |
| (0.333, 0.5, 0.5) | 3.8104 | 4.4101 | 4.5115 | 7.7657 | 7.8165 | 7.8482 |
| (0.5, 0.333, 0.5) | 3.8105 | 4.4101 | 4.5115 | 7.7658 | 7.8165 | 7.8482 |
| (0.333, 0.333, 0) | 3.8194 | 4.4030 | 4.5094 | 7.7259 | 7.7902 | 7.9211 |
| (0.167, 0.5, −0.25) | 3.7562 | 4.4113 | 4.5074 | 7.7973 | 7.8570 | 7.9217 |
| (0.5, 0.167, −0.25) | 3.7562 | 4.4112 | 4.5074 | 7.7978 | 7.8568 | 7.9215 |
| (0, 0.167, 0.25) | 3.8069 | 4.3365 | 4.5069 | 7.6606 | 7.7420 | 7.9377 |
| (0.167, 0, 0.25) | 3.8069 | 4.3366 | 4.5068 | 7.6606 | 7.7421 | 7.9370 |
| (0, 0.333, 0.5) | 3.7738 | 4.3917 | 4.5063 | 7.7803 | 7.8259 | 7.9710 |
| (0.167, −0.333, 0) | 3.7342 | 4.3872 | 4.5062 | 7.8356 | 7.9056 | 7.9175 |
| (0, 0.5, 0.25) | 3.6988 | 4.4163 | 4.5061 | 7.8319 | 7.8710 | 7.9555 |
| (0.333, 0, 0.5) | 3.7739 | 4.3917 | 4.5061 | 7.7801 | 7.8261 | 7.9706 |
| (0.333, −0.167, 0) | 3.7343 | 4.3873 | 4.5061 | 7.8358 | 7.9056 | 7.9169 |
| (0.5, 0, 0.25) | 3.6988 | 4.4162 | 4.5058 | 7.8329 | 7.8703 | 7.9552 |
| (0.5, 0.5, 0.25) | 3.8420 | 4.4239 | 4.5056 | 7.7345 | 7.8074 | 7.8490 |
| (0, 0, 0.375) | 3.8228 | 4.3305 | 4.4889 | 7.6115 | 7.6870 | 7.9442 |
| (0, 0.083, −0.375) | 3.8251 | 4.3264 | 4.4956 | 7.6160 | 7.7100 | 7.9415 |
| (0.083, 0, −0.375) | 3.8251 | 4.3263 | 4.4957 | 7.6160 | 7.7100 | 7.9412 |
| (0.167, 0.5, 0.25) | 3.7558 | 4.4253 | 4.4945 | 7.8149 | 7.8503 | 7.9334 |
| (0.5, 0.5, 0) | 3.8481 | 4.4396 | 4.4945 | 7.7249 | 7.8057 | 7.9010 |
| (0.5, 0.167, 0.25) | 3.7560 | 4.4253 | 4.4942 | 7.8151 | 7.8498 | 7.9334 |
| (0.167, 0.167, 0.5) | 3.8475 | 4.3660 | 4.4922 | 7.6457 | 7.7289 | 7.9447 |
| (0.5, 0.333, 0) | 3.8124 | 4.4337 | 4.4913 | 7.7564 | 7.8241 | 7.9096 |
| (0.333, 0.5, 0) | 3.8125 | 4.4339 | 4.4911 | 7.7563 | 7.8241 | 7.9095 |
| (0.083, −0.083, −0.375) | 3.8046 | 4.3478 | 4.4904 | 7.6575 | 7.7283 | 7.9281 |
| (0.083, −0.083, 0.375) | 3.8046 | 4.3480 | 4.4902 | 7.6575 | 7.7283 | 7.9280 |
| (0.333, −0.333, 0.5) | 3.7766 | 4.4376 | 4.4899 | 7.8126 | 7.8915 | 7.9121 |
| (0.333, −0.167, 0.5) | 3.7291 | 4.4228 | 4.4891 | 7.8420 | 7.8909 | 7.9591 |
| (0.167, −0.333, 0.5) | 3.7292 | 4.4229 | 4.4890 | 7.8420 | 7.8910 | 7.9589 |
| (0.333, −0.333, 0.25) | 3.7786 | 4.4355 | 4.4872 | 7.8072 | 7.8866 | 7.9204 |
| (0.333, −0.333, −0.25) | 3.7786 | 4.4356 | 4.4870 | 7.8071 | 7.8865 | 7.9206 |
| (0.167, 0.167, 0.25) | 3.8231 | 4.3796 | 4.4855 | 7.6665 | 7.7115 | 7.9626 |
| (0.333, −0.333, 0) | 3.7818 | 4.4328 | 4.4847 | 7.8027 | 7.8802 | 7.9338 |
| (0.333, 0.5, 0.25) | 3.8083 | 4.4414 | 4.4832 | 7.7637 | 7.8130 | 7.8735 |
| (0.5, 0.333, 0.25) | 3.8083 | 4.4415 | 4.4831 | 7.7637 | 7.8127 | 7.8738 |
| (0, 0, 0.5) | 3.8185 | 4.3587 | 4.4668 | 7.6324 | 7.6663 | 7.9423 |
| (0.167, 0, 0.5) | 3.8115 | 4.3757 | 4.4737 | 7.6740 | 7.7289 | 7.9384 |
| (0, 0.167, 0.5) | 3.8114 | 4.3758 | 4.4736 | 7.6740 | 7.7288 | 7.9392 |
| (0.5, 0.167, 0) | 3.7437 | 4.4441 | 4.4735 | 7.8038 | 7.8664 | 7.9246 |
| (0.167, 0.5, 0) | 3.7439 | 4.4445 | 4.4733 | 7.8031 | 7.8669 | 7.9247 |
| (0.167, −0.333, −0.25) | 3.7347 | 4.4350 | 4.4725 | 7.8380 | 7.8997 | 7.9410 |
| (0.333, −0.167, 0.25) | 3.7345 | 4.4352 | 4.4724 | 7.8381 | 7.8994 | 7.9409 |
| (0.333, 0.333, 0.25) | 3.8347 | 4.4431 | 4.4715 | 7.7384 | 7.7686 | 7.8815 |
| (0, 0.333, 0.25) | 3.7564 | 4.4296 | 4.4711 | 7.7875 | 7.8336 | 7.9443 |
| (0.333, 0, 0.25) | 3.7563 | 4.4295 | 4.4710 | 7.7879 | 7.8333 | 7.9438 |
| (0.167, −0.167, 0.5) | 3.7584 | 4.4146 | 4.4679 | 7.7810 | 7.8129 | 7.9251 |
| (0.5, 0, 0) | 3.7013 | 4.4559 | 4.4639 | 7.8232 | 7.8866 | 7.9342 |
| (0, 0.5, 0) | 3.7014 | 4.4564 | 4.4637 | 7.8220 | 7.8878 | 7.9343 |
| (0.333, 0.167, 0.25) | 3.8117 | 4.4445 | 4.4616 | 7.7401 | 7.7713 | 7.9431 |
| (0.167, 0.333, 0.25) | 3.8116 | 4.4447 | 4.4615 | 7.7400 | 7.7713 | 7.9432 |

BoltzTraP2 returned 4.5547 eV for the valence band's top and 7.5587 eV for the conduction band's bottom. Their difference is a gap of 3.004 eV, against 2.997 eV in the run that relaxed the cell, which had rVV10 and other settings. A semilocal gap is too narrow, and a hybrid functional widens it by mixing in exact exchange. In separate runs in our DFT code, the dielectric-dependent hybrid of r²SCAN made this state's gap 1.471 eV wider than r²SCAN did, so for transport the two sides were moved that much further apart. That matters only for carriers that heat excites across it, and leaves the masses as they are.

A series can swing between its points, so 24 further k-points beside the edges were calculated and kept out of the fit:

| k | V1 calculated | V1 fitted | C1 calculated | C1 fitted |
| --- | --- | --- | --- | --- |
| (0.012, −0.005, 0.011) | 4.5546 | 4.5546 | 7.5594 | 7.5593 |
| (0.009, 0.026, −0.028) | 4.5544 | 4.5544 | 7.5599 | 7.5600 |
| (−0.032, 0.016, 0.071) | 4.5521 | 4.5520 | 7.5647 | 7.5647 |
| (−0.059, 0.068, −0.057) | 4.5518 | 4.5517 | 7.5891 | 7.5888 |
| (0.012, −0.005, 0.261) | 4.5198 | 4.5198 | 7.5878 | 7.5877 |
| (0.009, 0.026, 0.222) | 4.5276 | 4.5274 | 7.5837 | 7.5839 |
| (−0.032, 0.016, 0.321) | 4.5054 | 4.5056 | 7.6014 | 7.6010 |
| (−0.059, 0.068, 0.193) | 4.5343 | 4.5343 | 7.6039 | 7.6034 |
| (0.012, 0.162, 0.011) | 4.5491 | 4.5491 | 7.6165 | 7.6162 |
| (0.009, 0.193, −0.028) | 4.5483 | 4.5486 | 7.6374 | 7.6381 |
| (−0.032, 0.183, 0.071) | 4.5408 | 4.5404 | 7.6557 | 7.6580 |
| (−0.059, 0.235, −0.057) | 4.5408 | 4.5423 | 7.7077 | 7.7130 |
| (0.178, −0.005, 0.011) | 4.5472 | 4.5471 | 7.6345 | 7.6351 |
| (0.175, 0.026, −0.028) | 4.5503 | 4.5503 | 7.6187 | 7.6185 |
| (0.135, 0.016, 0.071) | 4.5460 | 4.5460 | 7.6042 | 7.6038 |
| (0.108, 0.068, −0.057) | 4.5543 | 4.5544 | 7.5774 | 7.5768 |
| (0.178, 0.162, 0.011) | 4.5421 | 4.5420 | 7.6274 | 7.6277 |
| (0.175, 0.193, −0.028) | 4.5444 | 4.5451 | 7.6323 | 7.6324 |
| (0.135, 0.183, 0.071) | 4.5343 | 4.5324 | 7.6315 | 7.6334 |
| (0.108, 0.235, −0.057) | 4.5462 | 4.5462 | 7.6443 | 7.6446 |
| (0.178, 0.162, −0.239) | 4.5475 | 4.5474 | 7.6146 | 7.6146 |
| (0.175, 0.193, −0.278) | 4.5444 | 4.5445 | 7.6243 | 7.6241 |
| (0.135, 0.183, −0.179) | 4.5514 | 4.5511 | 7.6104 | 7.6103 |
| (0.108, 0.235, −0.307) | 4.5384 | 4.5387 | 7.6438 | 7.6432 |

Over all the bands, weighted by how near each level is to its edge, the root mean square miss is 0.7 meV. The series doesn't overshoot the calculated edges.

### Valleys and band edges

A valley is a minimum of a band's distance from the gap. Minima with a barrier of under 15 meV between them count as one valley, which is placed at a point of symmetry if it holds one, and its depth is that of its lowest point. These lie within 0.3 eV of their edge. Copies are those that symmetry makes, less any that are joined in that way, and more copies or bands hold more carriers at the same energy.

| Carriers | k | Depth (eV) | Copies | Bands |
| --- | --- | --- | --- | --- |
| holes | (0, 0, 0) | 0.000 | 1 | 1 |
| electrons | (0, 0, 0) | 0.000 | 1 | 1 |
| electrons | (0, 0, 0.5) | 0.108 | 1 | 1 |
| electrons | (0.5, 0.5, 0.5) | 0.257 | 1 | 1 |

The highest valence band is 0.09 eV wide among the calculated points, and the lowest conduction band 0.28 eV.

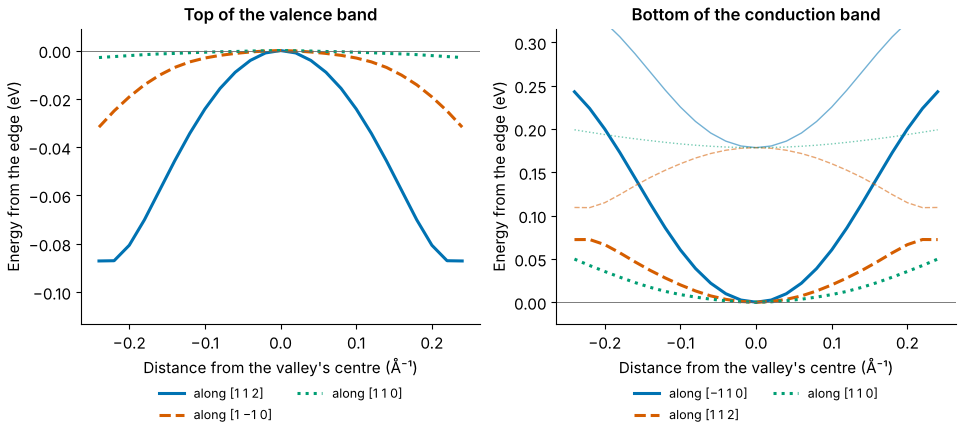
The interpolated bands of Ba4SnW3O14 (S3) near each edge, in r²SCAN, along the three principal axes of that side's conductivity. Thick lines are the band at the edge, and thin ones any of the next three that come into view. The two panels have their own scales.

The band at the holes' edge, in eV from that edge, through k = (0, 0, 0):

| Distance (Å⁻¹) | Along [1 1 2] | Along [1 −1 0] | Along [1 1 0] |
| --- | --- | --- | --- |
| −0.24 | −0.0871 | −0.0317 | −0.0029 |
| −0.22 | −0.0870 | −0.0250 | −0.0025 |
| −0.20 | −0.0806 | −0.0192 | −0.0021 |
| −0.18 | −0.0701 | −0.0142 | −0.0017 |
| −0.16 | −0.0579 | −0.0102 | −0.0014 |
| −0.14 | −0.0457 | −0.0070 | −0.0012 |
| −0.12 | −0.0343 | −0.0047 | −0.0009 |
| −0.10 | −0.0242 | −0.0031 | −0.0007 |
| −0.08 | −0.0157 | −0.0020 | −0.0005 |
| −0.06 | −0.0090 | −0.0012 | −0.0004 |
| −0.04 | −0.0041 | −0.0006 | −0.0002 |
| −0.02 | −0.0010 | −0.0002 | −0.0001 |
| 0.00 | 0.0000 | 0.0000 | 0.0000 |
| 0.02 | −0.0010 | −0.0002 | −0.0001 |
| 0.04 | −0.0041 | −0.0006 | −0.0002 |
| 0.06 | −0.0090 | −0.0012 | −0.0004 |
| 0.08 | −0.0157 | −0.0020 | −0.0005 |
| 0.10 | −0.0242 | −0.0031 | −0.0007 |
| 0.12 | −0.0343 | −0.0047 | −0.0009 |
| 0.14 | −0.0457 | −0.0070 | −0.0012 |
| 0.16 | −0.0579 | −0.0102 | −0.0014 |
| 0.18 | −0.0701 | −0.0142 | −0.0017 |
| 0.20 | −0.0806 | −0.0192 | −0.0021 |
| 0.22 | −0.0870 | −0.0250 | −0.0025 |
| 0.24 | −0.0871 | −0.0317 | −0.0029 |

Its rise is its mean move away from the gap at ±0.04 Å⁻¹, and a parabola has m/mₑ = 3.81 eV Å² × k² over that rise. These masses are the fitted series' at this one point, and the next section's average over all the warm carriers. A rise that is smaller than the fit's miss of 0.7 meV gives only a rough one.

| Along | Rise (meV) | Mass (mₑ) |
| --- | --- | --- |
| [1 1 2] | 4.10 | 1.5 |
| [1 −1 0] | 0.60 | 10 |
| [1 1 0] | 0.20 | flat |

The band at the electrons' edge, in eV from that edge, through k = (0, 0, 0):

| Distance (Å⁻¹) | Along [−1 1 0] | Along [1 1 2] | Along [1 1 0] |
| --- | --- | --- | --- |
| −0.24 | 0.2430 | 0.0723 | 0.0498 |
| −0.22 | 0.2238 | 0.0724 | 0.0424 |
| −0.20 | 0.2000 | 0.0665 | 0.0355 |
| −0.18 | 0.1728 | 0.0570 | 0.0289 |
| −0.16 | 0.1435 | 0.0466 | 0.0227 |
| −0.14 | 0.1140 | 0.0368 | 0.0172 |
| −0.12 | 0.0858 | 0.0280 | 0.0125 |
| −0.10 | 0.0604 | 0.0200 | 0.0088 |
| −0.08 | 0.0389 | 0.0130 | 0.0059 |
| −0.06 | 0.0220 | 0.0073 | 0.0035 |
| −0.04 | 0.0098 | 0.0033 | 0.0017 |
| −0.02 | 0.0025 | 0.0008 | 0.0005 |
| 0.00 | 0.0000 | 0.0000 | 0.0000 |
| 0.02 | 0.0025 | 0.0008 | 0.0005 |
| 0.04 | 0.0098 | 0.0033 | 0.0017 |
| 0.06 | 0.0220 | 0.0073 | 0.0035 |
| 0.08 | 0.0389 | 0.0130 | 0.0059 |
| 0.10 | 0.0604 | 0.0200 | 0.0088 |
| 0.12 | 0.0858 | 0.0280 | 0.0125 |
| 0.14 | 0.1140 | 0.0368 | 0.0172 |
| 0.16 | 0.1435 | 0.0466 | 0.0227 |
| 0.18 | 0.1728 | 0.0570 | 0.0289 |
| 0.20 | 0.2000 | 0.0665 | 0.0355 |
| 0.22 | 0.2238 | 0.0724 | 0.0424 |
| 0.24 | 0.2430 | 0.0723 | 0.0498 |

Its rises and masses are found in the same way.

| Along | Rise (meV) | Mass (mₑ) |
| --- | --- | --- |
| [−1 1 0] | 9.80 | 0.62 |
| [1 1 2] | 3.30 | 1.8 |
| [1 1 0] | 1.70 | 3.6 |

### Effective masses

The mass that counts for conduction averages over every valley and band that the carriers occupy. With one time τ between collisions, σ = ne²τ/m, so the calculated σ/τ and n give the tensor 1/m without any knowledge of τ.

For holes at 300 K, BoltzTraP2 returned these densities and conductivities, with σ/τ in 10¹⁶ S/(m s):

| Fermi level into the band (eV) | Holes per cm³ | xx | xy | xz | yy | yz | zz |
| --- | --- | --- | --- | --- | --- | --- | --- |
| −0.280 | 1.29×10¹⁶ | 0.0029 | −0.0015 | 0.0002 | 0.0019 | 0.0003 | 0.0137 |
| −0.260 | 2.80×10¹⁶ | 0.0063 | −0.0033 | 0.0004 | 0.0042 | 0.0006 | 0.0296 |
| −0.240 | 6.07×10¹⁶ | 0.0136 | −0.0072 | 0.0009 | 0.0090 | 0.0014 | 0.0642 |
| −0.220 | 1.32×10¹⁷ | 0.0294 | −0.0157 | 0.0020 | 0.0195 | 0.0030 | 0.1391 |
| −0.200 | 2.85×10¹⁷ | 0.0637 | −0.0340 | 0.0043 | 0.0423 | 0.0065 | 0.3015 |
| −0.180 | 6.18×10¹⁷ | 0.1379 | −0.0736 | 0.0093 | 0.0916 | 0.0140 | 0.6534 |
| −0.160 | 1.34×10¹⁸ | 0.2988 | −0.1594 | 0.0202 | 0.1985 | 0.0303 | 1.4155 |
| −0.140 | 2.90×10¹⁸ | 0.6470 | −0.3451 | 0.0438 | 0.4298 | 0.0657 | 3.0640 |
| −0.120 | 6.28×10¹⁸ | 1.3986 | −0.7460 | 0.0950 | 0.9292 | 0.1423 | 6.6220 |
| −0.100 | 1.35×10¹⁹ | 3.0139 | −1.6075 | 0.2056 | 2.0024 | 0.3078 | 14.2629 |
| −0.080 | 2.91×10¹⁹ | 6.4517 | −3.4411 | 0.4444 | 4.2866 | 0.6648 | 30.4977 |
| −0.060 | 6.18×10¹⁹ | 13.6185 | −7.2632 | 0.9566 | 9.0493 | 1.4288 | 64.2282 |

Between those rows, the 1.0×10¹⁷ holes per cm³ of a net doping of 10¹⁷ have this σ/τ, in the same unit:

```
    0.022306    -0.011897     0.001509
   -0.011897     0.014819     0.002261
    0.001509     0.002261     0.105659
```

Dividing by ne²/mₑ = 0.2818, also in that unit, gives 1/m in 1/mₑ:

```
    0.07916    -0.04222     0.00535
   -0.04222     0.05259     0.00802
    0.00535     0.00802     0.37495
```

Its principal masses are 2.7 along [1 1 2], 9.1 along [1 −1 0] and over 30 along [1 1 0]. The conductivity mass of grains side by side is their harmonic mean, 5.92 mₑ. The Fermi level lies 0.227 eV from the edge, inside the gap, where one parabolic band of free electrons would hold 3.84×10¹⁵ per cm³. The density-of-states mass is therefore (1.00×10¹⁷/3.84×10¹⁵)^(2/3) = 8.79 mₑ.

With four different tenths of the k-points left out of the fit, though never the two at the edges, the conductivity mass is 6.366, 6.025, 6.002 and 5.877. Its largest change, 0.45 mₑ, is taken as the error from the sampling.

For electrons at 300 K, BoltzTraP2 returned these densities and conductivities, with σ/τ in 10¹⁶ S/(m s):

| Fermi level into the band (eV) | Electrons per cm³ | xx | xy | xz | yy | yz | zz |
| --- | --- | --- | --- | --- | --- | --- | --- |
| −0.220 | 1.28×10¹⁶ | 0.0367 | −0.0217 | 0.0002 | 0.0230 | 0.0003 | 0.0123 |
| −0.200 | 2.78×10¹⁶ | 0.0795 | −0.0471 | 0.0005 | 0.0498 | 0.0007 | 0.0267 |
| −0.180 | 6.03×10¹⁶ | 0.1722 | −0.1022 | 0.0011 | 0.1078 | 0.0015 | 0.0578 |
| −0.160 | 1.31×10¹⁷ | 0.3732 | −0.2214 | 0.0024 | 0.2336 | 0.0033 | 0.1252 |
| −0.140 | 2.83×10¹⁷ | 0.8083 | −0.4795 | 0.0051 | 0.5060 | 0.0073 | 0.2711 |
| −0.120 | 6.12×10¹⁷ | 1.7490 | −1.0375 | 0.0111 | 1.0948 | 0.0157 | 0.5863 |
| −0.100 | 1.32×10¹⁸ | 3.7767 | −2.2403 | 0.0240 | 2.3640 | 0.0338 | 1.2645 |
| −0.080 | 2.85×10¹⁸ | 8.1191 | −4.8169 | 0.0514 | 5.0817 | 0.0725 | 2.7120 |
| −0.060 | 6.07×10¹⁸ | 17.2951 | −10.2635 | 0.1088 | 10.8234 | 0.1535 | 5.7481 |
| −0.040 | 1.27×10¹⁹ | 36.1723 | −21.4775 | 0.2244 | 22.6299 | 0.3169 | 11.8974 |
| −0.020 | 2.58×10¹⁹ | 73.1311 | −43.4693 | 0.4409 | 45.7236 | 0.6241 | 23.5571 |
| 0.000 | 4.99×10¹⁹ | 139.9200 | −83.3381 | 0.7991 | 87.3792 | 1.1336 | 43.3463 |
| +0.020 | 8.99×10¹⁹ | 248.3190 | −148.4180 | 1.2864 | 154.7590 | 1.8255 | 71.9732 |

Between those rows, the 1.0×10¹⁷ electrons per cm³ of a net doping of 10¹⁷ have this σ/τ, in the same unit:

```
    0.2856    -0.1694     0.0018
   -0.1694     0.1788     0.0026
    0.0018     0.0026     0.0958
```

Dividing by ne²/mₑ = 0.2818, also in that unit, gives 1/m in 1/mₑ:

```
    1.014    -0.601     0.006
   -0.601     0.635     0.009
    0.006     0.009     0.340
```

Its principal masses are 0.69 along [1 −1 0], 2.9 along [1 1 2] and 5.2 along [1 1 0]. The conductivity mass of grains side by side is their harmonic mean, 1.51 mₑ. The Fermi level lies 0.167 eV from the edge, inside the gap, where one parabolic band of free electrons would hold 3.94×10¹⁶ per cm³. The density-of-states mass is therefore (1.00×10¹⁷/3.94×10¹⁶)^(2/3) = 1.86 mₑ.

With four different tenths of the k-points left out of the fit, though never the two at the edges, the conductivity mass is 1.510, 1.502, 1.501 and 1.504. Its largest change, 0.0075 mₑ, is taken as the error from the sampling. BoltzTraP2's four fits and sums, for both carriers, took 21 s on 4 CPUs (AMD EPYC).

Hotter carriers reach further from the edge, where a band is no longer a parabola and other valleys begin:

| Carriers | T (K) | Lightest | Middle | Heaviest | Conductivity mass | Density-of-states mass |
| --- | --- | --- | --- | --- | --- | --- |
| holes | 300 | 2.67 | 9.08 | over 30 | 5.92 | 8.79 |
| holes | 600 | 4.59 | 13.2 | over 30 | 9.68 | 7.36 |
| holes | 900 | 6.43 | 16.1 | over 30 | 12.9 | 6.26 |
| electrons | 300 | 0.688 | 2.93 | 5.19 | 1.51 | 1.86 |
| electrons | 600 | 0.948 | 6.16 | 8.75 | 2.25 | 2.25 |
| electrons | 900 | 1.43 | 11.3 | 14.9 | 3.51 | 2.67 |

### The undoped crystal

A band holds carriers as N = 2(m kT/2πħ²)^(3/2) levels at its edge would, with m the density-of-states mass above. Heat then excites nᵢ = √(N_c N_v) exp(−E_g/2kT) of each kind. The gap is 3.004 + 1.471 = 4.475 eV, with the correction from the dielectric-dependent hybrid of r²SCAN, and is kept at its value for atoms at rest. Hybrids differ in how much exact exchange they mix in, and so in the gap. In the calculation of this polymorph's optics, HSE06 widens it by 3.701 − 2.996 = 0.705 eV. That would multiply nᵢ at 300 K by exp((1.471 − 0.705) eV/2kT), which is about 2.7×10⁶, and shows how uncertain nᵢ is.

| T (K) | N_c (per cm³) | N_v (per cm³) | E_g/2kT | nᵢ (per cm³) | Fermi level above the valence top (eV) |
| --- | --- | --- | --- | --- | --- |
| 300 | 6.37×10¹⁹ | 6.54×10²⁰ | 86.55 | 5.27×10⁻¹⁸ | 2.268 |
| 600 | 2.40×10²⁰ | 1.42×10²¹ | 43.27 | 93.6 | 2.283 |
| 900 | 5.70×10²⁰ | 2.04×10²¹ | 28.85 | 3.19×10⁸ | 2.287 |

### The Hall effect

With one kind of carrier alone, a Hall measurement gives n/r in place of the carriers' density n. With one time between collisions, the factor r is 1 for a single parabolic band, and departs from it where bands are warped or where light and heavy carriers conduct together. The sums were taken on a mesh of 75×75×35. For each carrier, S is the sum of v²(−∂f/∂E) along an axis, in 1/mₑ, and A is that of the slopes times the band's curvature in the plane of two axes, in 1/mₑ². For a field along axis 3, r₃ = A₁₂/(S₁S₂), and likewise for the others. None is given where the carriers would have to move along an axis with a mass over 3, since they would hop. A time that changes with energy would raise r. The fit and these sums took 9 s on 16 CPUs (AMD EPYC).

For electrons, axes 1, 2 and 3 lie along [−1 1 0], [1 1 2] and [1 1 0].

| T (K) | Per cm³ | S₁ | S₂ | S₃ | A₂₃ | A₁₃ | A₁₂ | r₃ |
| --- | --- | --- | --- | --- | --- | --- | --- | --- |
| 300 | 10¹⁷ | 1.455 | 0.3408 | 0.1928 | 0.06992 | 0.2877 | 0.5143 | 1.04 |
| 300 | 10¹⁹ | 1.450 | 0.3344 | 0.1915 | 0.06826 | 0.2851 | 0.5035 | 1.04 |
| 300 | 10²⁰ | 1.405 | 0.2789 | 0.1791 | 0.05406 | 0.2611 | 0.4111 | 1.05 |
| 600 | 10¹⁷ | 1.055 | 0.1621 | 0.1143 | 0.02837 | 0.1553 | 0.2236 | 1.31 |
| 600 | 10¹⁹ | 1.050 | 0.1602 | 0.1134 | 0.02792 | 0.1539 | 0.2204 | 1.31 |
| 600 | 10²⁰ | 1.012 | 0.1441 | 0.1060 | 0.02422 | 0.1414 | 0.1943 | 1.33 |
| 900 | 10¹⁷ | 0.6998 | 0.08823 | 0.06741 | 0.01342 | 0.08143 | 0.1091 | 1.77 |
| 900 | 10¹⁹ | 0.6975 | 0.08764 | 0.06707 | 0.01330 | 0.08088 | 0.1082 | 1.77 |
| 900 | 10²⁰ | 0.6770 | 0.08260 | 0.06407 | 0.01224 | 0.07609 | 0.1002 | 1.79 |

### Limits

A mass's error bar is its largest change when a tenth of the k-points is left out of the fit. That covers the sampling alone, and not the functional or the model. Along [1 1 0] the electrons' mass is over 3, so their motion that way would be by hopping, and band transport's values along it aren't to be believed. Spin–orbit coupling is left out of S3, though heavy elements make up much of a band edge in the run that relaxed the cell, so that side's mass is uncertain. No Boltzmann mobility is given for holes. The holes' conductivity mass is over 3 electron masses, so they would go only about an atomic spacing between collisions, and band transport doesn't describe them. No Boltzmann mobility is given for electrons. It would need the static permittivity and the elastic constants of this cell from DFT. Whether the crystal can be doped is a question for its defects.

## Thermoelectric transport in Ba4SnW3O14 (S3)

The bands are VASP's, in r²SCAN, with a Hubbard U where the polymorph has one.

The values are those of state S3, which stands for the polymorph. The bands, and any rates of scattering, are those of the calculation of the carriers.

### From the bands alone

The Seebeck coefficient S is the mean entropy that a carrier takes with it, over its charge. It depends on how the time between collisions changes with energy, and not on its size, so with few carriers, all of one kind, the bands nearly settle it. Rigid bands are filled to each doping. Two simple models show how much it hangs on the scattering: one time for all carriers, and a rate in proportion to the density of states, as sound waves give. σ/τ is the conductivity for each second of that one time. A mean S is tr(σS)/tr σ, in which each direction counts by its conductivity, so off-diagonal terms can put it outside the three entries shown. The second model's rate can turn the sign of S, which is that model's doing and no prediction. Where heat excites about as many carriers as the doping gives, electrons and holes cancel in S, which then hangs on the gap and on the ratio of their times.

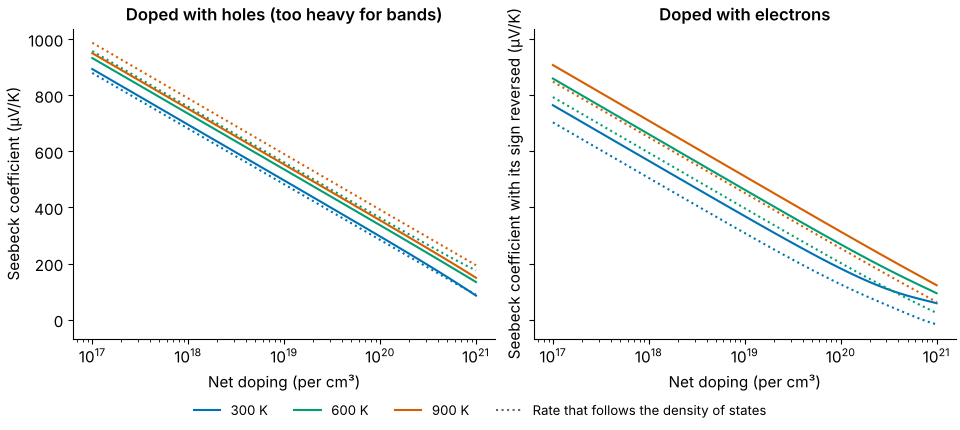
The Seebeck coefficient of Ba4SnW3O14 (S3) from its bands alone, for grains side by side. Solid lines give every carrier the same time between collisions, and dotted ones a rate of scattering in proportion to the density of states. Where the carriers are too heavy for bands, the values are only formal.

With holes, which are too heavy for band transport, so that these are formal values, BoltzTraP2's sums give the following, with S in μV/K:

| T (K) | Net doping per cm³ | Fermi level into the band (eV) | S xx | S yy | S zz | Mean S | Mean S in the second model | σ/τ (S/(m s)) |
| --- | --- | --- | --- | --- | --- | --- | --- | --- |
| 300 | 10¹⁷ | −0.227 | +904 | +906 | +889 | +893 | +880 | 4.76×10¹⁴ |
| 300 | 3×10¹⁷ | −0.199 | +810 | +812 | +794 | +799 | +785 | 1.43×10¹⁵ |
| 300 | 10¹⁸ | −0.168 | +706 | +708 | +690 | +695 | +681 | 4.76×10¹⁵ |
| 300 | 3×10¹⁸ | −0.139 | +611 | +613 | +596 | +600 | +586 | 1.43×10¹⁶ |
| 300 | 10¹⁹ | −0.108 | +507 | +509 | +492 | +496 | +483 | 4.75×10¹⁶ |
| 300 | 3×10¹⁹ | −0.079 | +413 | +415 | +397 | +401 | +388 | 1.42×10¹⁷ |
| 300 | 10²⁰ | −0.047 | +308 | +310 | +292 | +297 | +284 | 4.64×10¹⁷ |
| 300 | 3×10²⁰ | −0.015 | +212 | +214 | +194 | +199 | +190 | 1.32×10¹⁸ |
| 300 | 10²¹ | +0.028 | +105 | +109 | +78 | +86 | +89 | 3.50×10¹⁸ |
| 600 | 10¹⁷ | −0.494 | +958 | +963 | +923 | +933 | +958 | 2.91×10¹⁴ |
| 600 | 3×10¹⁷ | −0.437 | +863 | +868 | +828 | +838 | +863 | 8.73×10¹⁴ |
| 600 | 10¹⁸ | −0.375 | +759 | +764 | +724 | +734 | +759 | 2.91×10¹⁵ |
| 600 | 3×10¹⁸ | −0.318 | +664 | +670 | +629 | +640 | +665 | 8.72×10¹⁵ |
| 600 | 10¹⁹ | −0.256 | +561 | +566 | +526 | +536 | +561 | 2.90×10¹⁶ |
| 600 | 3×10¹⁹ | −0.199 | +466 | +471 | +431 | +441 | +466 | 8.68×10¹⁶ |
| 600 | 10²⁰ | −0.135 | +362 | +368 | +326 | +337 | +363 | 2.85×10¹⁷ |
| 600 | 3×10²⁰ | −0.075 | +268 | +273 | +230 | +241 | +271 | 8.19×10¹⁷ |
| 600 | 10²¹ | 0.000 | +165 | +171 | +121 | +134 | +176 | 2.34×10¹⁸ |
| 900 | 10¹⁷ | −0.770 | +973 | +977 | +940 | +950 | +987 | 2.18×10¹⁴ |
| 900 | 3×10¹⁷ | −0.684 | +878 | +883 | +845 | +855 | +893 | 6.53×10¹⁴ |
| 900 | 10¹⁸ | −0.591 | +774 | +779 | +741 | +752 | +789 | 2.18×10¹⁵ |
| 900 | 3×10¹⁸ | −0.506 | +680 | +684 | +647 | +657 | +694 | 6.53×10¹⁵ |
| 900 | 10¹⁹ | −0.412 | +576 | +580 | +543 | +553 | +590 | 2.17×10¹⁶ |
| 900 | 3×10¹⁹ | −0.327 | +481 | +486 | +448 | +458 | +496 | 6.50×10¹⁶ |
| 900 | 10²⁰ | −0.232 | +377 | +382 | +344 | +354 | +392 | 2.14×10¹⁷ |
| 900 | 3×10²⁰ | −0.143 | +281 | +286 | +247 | +258 | +298 | 6.22×10¹⁷ |
| 900 | 10²¹ | −0.034 | +173 | +177 | +138 | +149 | +194 | 1.84×10¹⁸ |

With four different tenths of the k-points left out of the fit, the mean S at 300 K and 10¹⁹ holes per cm³ is +491.8, +493.8, +494.6 and +495.4.

With electrons, BoltzTraP2's sums give the following, with S in μV/K:

| T (K) | Net doping per cm³ | Fermi level into the band (eV) | S xx | S yy | S zz | Mean S | Mean S in the second model | σ/τ (S/(m s)) |
| --- | --- | --- | --- | --- | --- | --- | --- | --- |
| 300 | 10¹⁷ | −0.167 | −769 | −764 | −728 | −765 | −703 | 1.87×10¹⁵ |
| 300 | 3×10¹⁷ | −0.138 | −674 | −669 | −633 | −670 | −609 | 5.60×10¹⁵ |
| 300 | 10¹⁸ | −0.107 | −570 | −566 | −530 | −566 | −505 | 1.87×10¹⁶ |
| 300 | 3×10¹⁸ | −0.079 | −476 | −471 | −435 | −472 | −411 | 5.59×10¹⁶ |
| 300 | 10¹⁹ | −0.047 | −373 | −368 | −332 | −369 | −309 | 1.86×10¹⁷ |
| 300 | 3×10¹⁹ | −0.016 | −281 | −276 | −238 | −277 | −218 | 5.49×10¹⁷ |
| 300 | 10²⁰ | +0.024 | −185 | −180 | −139 | −182 | −126 | 1.75×10¹⁸ |
| 300 | 3×10²⁰ | +0.073 | −109 | −101 | −65 | −110 | −53 | 4.61×10¹⁸ |
| 300 | 10²¹ | +0.147 | −47 | −31 | −28 | −59 | +17 | 1.08×10¹⁹ |
| 600 | 10¹⁷ | −0.402 | −857 | −848 | −818 | −860 | −794 | 1.25×10¹⁵ |
| 600 | 3×10¹⁷ | −0.346 | −763 | −753 | −724 | −765 | −699 | 3.75×10¹⁵ |
| 600 | 10¹⁸ | −0.283 | −659 | −650 | −620 | −661 | −595 | 1.25×10¹⁶ |
| 600 | 3×10¹⁸ | −0.226 | −564 | −555 | −525 | −567 | −501 | 3.75×10¹⁶ |
| 600 | 10¹⁹ | −0.164 | −461 | −451 | −422 | −463 | −397 | 1.24×10¹⁷ |
| 600 | 3×10¹⁹ | −0.106 | −367 | −357 | −328 | −369 | −303 | 3.69×10¹⁷ |
| 600 | 10²⁰ | −0.040 | −266 | −256 | −228 | −269 | −202 | 1.19×10¹⁸ |
| 600 | 3×10²⁰ | +0.027 | −177 | −166 | −143 | −181 | −114 | 3.22×10¹⁸ |
| 600 | 10²¹ | +0.114 | −87 | −77 | −69 | −94 | −24 | 8.00×10¹⁸ |
| 900 | 10¹⁷ | −0.671 | −907 | −902 | −881 | −908 | −849 | 8.04×10¹⁴ |
| 900 | 3×10¹⁷ | −0.586 | −812 | −807 | −787 | −813 | −754 | 2.41×10¹⁵ |
| 900 | 10¹⁸ | −0.492 | −708 | −703 | −683 | −709 | −650 | 8.03×10¹⁵ |
| 900 | 3×10¹⁸ | −0.407 | −613 | −609 | −588 | −615 | −556 | 2.41×10¹⁶ |
| 900 | 10¹⁹ | −0.313 | −510 | −505 | −485 | −511 | −452 | 8.00×10¹⁶ |
| 900 | 3×10¹⁹ | −0.227 | −415 | −411 | −391 | −417 | −357 | 2.38×10¹⁷ |
| 900 | 10²⁰ | −0.132 | −313 | −308 | −289 | −314 | −254 | 7.74×10¹⁷ |
| 900 | 3×10²⁰ | −0.041 | −220 | −216 | −199 | −221 | −162 | 2.16×10¹⁸ |
| 900 | 10²¹ | +0.071 | −124 | −123 | −112 | −123 | −63 | 5.73×10¹⁸ |

With four different tenths of the k-points left out of the fit, the mean S at 300 K and 10¹⁹ electrons per cm³ is −368.9, −368.3, −368.3 and −369.0.

### Limits

The error bar on a Seebeck coefficient from the bands alone is its largest change when a tenth of the k-points is left out of the fit. That covers the sampling alone, and not the functional or the model. Along [1 1 0] the electrons' mass is over 3, so their motion that way would be by hopping, and band transport's values along it aren't to be believed. Spin–orbit coupling is left out of S3, though heavy elements make up much of a band edge in the run that relaxed the cell, so that side's mass is uncertain. No power factor is given for holes. The holes' conductivity mass is over 3 electron masses, so they would go only about an atomic spacing between collisions, and band transport doesn't describe them. No power factor is given for electrons. It would need the static permittivity and the elastic constants of this cell from DFT. The holes are so heavy that they may hop, and the Seebeck coefficient of a band then doesn't apply. The bands are taken as rigid, and as they are at 0 K. Whether the crystal can be doped so far, or survives these temperatures, isn't decided here.
